# Simulated properties of Ga2Sb5F21, polymorph S18

The nominal charges in Ga2Sb5F21 are Ga +3, Sb +3 and F -1. A structure search gave the polymorphs and their orderings their names. “The learned potential” is the interatomic potential of that search. These logs supplement a report on the compound, whose other calculations supply the inputs that aren't derived here.

S18, an ordered state, as relaxed in r²SCAN+rVV10 with no U, in fractional coordinates:
P1; a 4.700, b 8.978, c 20.875, α 78.7, β 83.7, γ 81.7
Ga 0.757 0.242 0.725
Ga 0.206 0.974 0.728
Ga 0.563 0.692 0.236
Ga 0.015 0.432 0.229
Sb 0.531 0.397 0.552
Sb 0.507 0.659 0.879
Sb 0.530 0.904 0.556
Sb 0.058 0.607 0.707
Sb 0.357 0.162 0.883
Sb 0.400 0.910 0.063
Sb 0.294 0.257 0.393
Sb 0.338 0.418 0.055
Sb 0.750 0.073 0.216
Sb 0.025 0.777 0.386
F 0.732 0.146 0.915
F 0.525 0.685 0.582
F 0.232 0.068 0.981
F 0.600 0.385 0.655
F 0.554 0.314 0.797
F 0.046 0.365 0.729
F 0.007 0.131 0.667
F 0.948 0.079 0.787
F 0.477 0.110 0.727
F 0.372 0.846 0.799
F 0.143 0.445 0.589
F 0.588 0.537 0.975
F 0.545 0.837 0.916
F 0.424 0.889 0.659
F 0.915 0.879 0.585
F 0.573 0.177 0.584
F 0.941 0.836 0.729
F 0.646 0.608 0.728
F 0.112 0.569 0.799
F 0.260 0.353 0.914
F 0.112 0.677 0.915
F 0.304 0.682 0.448
F 0.411 0.104 0.090
F 0.769 0.840 0.471
F 0.411 0.836 0.167
F 0.367 0.770 0.309
F 0.842 0.824 0.238
F 0.805 0.592 0.173
F 0.773 0.531 0.293
F 0.286 0.564 0.233
F 0.181 0.283 0.296
F 0.991 0.922 0.090
F 0.248 0.477 0.371
F 0.287 0.319 0.489
F 0.225 0.351 0.160
F 0.716 0.361 0.087
F 0.292 0.618 0.081
F 0.730 0.302 0.233
F 0.154 0.058 0.229
F 0.674 0.035 0.310
F 0.162 0.969 0.388
F 0.883 0.265 0.419
Ga has 6 F at 1.86–1.94 Å; Sb has 4 F at 1.92–2.23 Å.
By those neighbours, the Ga polyhedra share corners and edges with one another and form chains; the Sb polyhedra share corners with one another and form isolated groups. All the bonds between cations and anions together form a three-dimensional network.

A calculation below may use another cell or other axes, or relax the structure again.

## Thermal expansion and heat capacity of polymorph S18

The phonons here are calculated in the learned interatomic potential that was used for the structure search.

A harmonic crystal doesn't expand. A real one does because its frequencies change with strain, so that straining it can lower the phonons' free energy at the cost of some elastic energy. Two routes are taken. The first expands to first order about the static structure, which gives every direction. The second finds the least of the free energy over several volumes, which also gives the bulk modulus against temperature, but it keeps the static shape of the cell at each volume. Neither includes the change of frequency that the phonons' own amplitudes bring.

### Polymorph S18

The structure (P1, 56 atoms) was taken from DFT and relaxed again in the learned potential, since phonons need a structure at rest in the forces that are used. Its volume went from 15.206 to 15.544 Å³ per atom, a change of 2.2%, and the furthest that an atom moved within the cell was 0.250 Å. The conventional cell is then a = 4.732, b = 9.016 and c = 21.043 Å, with α = 79.2°, β = 83.7° and γ = 82.2°.

The force constants come from moving each of the 56 atoms of the primitive cell by ±0.02 Å along three axes, in a supercell of 2408 atoms. On a mesh of 14×8×4 wave vectors, which avoids Γ, the frequencies reach 20.00 THz and average 8.07 THz. As interpolated, the lowest is imaginary, at 0.54i THz, and the 0.08% of the modes that are imaginary or under 0.1 THz are left out of every sum.



The mesh's modes are spread as follows, per atom of the crystal. Each mode is divided among the elements by their shares of its kinetic energy.

| Frequency (THz) | All | F | Ga | Sb |
| --- | --- | --- | --- | --- |
| 0.00 to 0.67 | 0.0132 | 0.0049 | 0.0013 | 0.0069 |
| 0.67 to 1.33 | 0.1170 | 0.0504 | 0.0062 | 0.0604 |
| 1.33 to 2.00 | 0.2132 | 0.0987 | 0.0095 | 0.1050 |
| 2.00 to 2.67 | 0.2207 | 0.1156 | 0.0089 | 0.0961 |
| 2.67 to 3.33 | 0.1878 | 0.1187 | 0.0096 | 0.0595 |
| 3.33 to 4.00 | 0.1503 | 0.1062 | 0.0098 | 0.0342 |
| 4.00 to 4.67 | 0.1130 | 0.0824 | 0.0098 | 0.0207 |
| 4.67 to 5.33 | 0.1299 | 0.1034 | 0.0122 | 0.0143 |
| 5.33 to 6.00 | 0.1587 | 0.1333 | 0.0123 | 0.0131 |
| 6.00 to 6.67 | 0.1614 | 0.1364 | 0.0138 | 0.0112 |
| 6.67 to 7.33 | 0.1555 | 0.1308 | 0.0126 | 0.0122 |
| 7.33 to 8.00 | 0.1607 | 0.1319 | 0.0157 | 0.0131 |
| 8.00 to 8.67 | 0.1464 | 0.1218 | 0.0131 | 0.0115 |
| 8.67 to 9.33 | 0.1080 | 0.0864 | 0.0082 | 0.0134 |
| 9.33 to 10.00 | 0.0568 | 0.0434 | 0.0075 | 0.0060 |
| 10.00 to 10.67 | 0.0522 | 0.0438 | 0.0062 | 0.0022 |
| 10.67 to 11.33 | 0.0752 | 0.0614 | 0.0117 | 0.0022 |
| 11.33 to 12.00 | 0.0376 | 0.0348 | 0.0021 | 0.0007 |
| 12.00 to 12.67 | 0.0508 | 0.0465 | 0.0037 | 0.0005 |
| 12.67 to 13.33 | 0.0462 | 0.0407 | 0.0049 | 0.0006 |
| 13.33 to 14.00 | 0.0270 | 0.0233 | 0.0034 | 0.0003 |
| 14.00 to 14.67 | 0.0371 | 0.0311 | 0.0056 | 0.0004 |
| 14.67 to 15.33 | 0.0515 | 0.0420 | 0.0087 | 0.0008 |
| 15.33 to 16.00 | 0.0685 | 0.0607 | 0.0065 | 0.0013 |
| 16.00 to 16.67 | 0.0782 | 0.0680 | 0.0044 | 0.0058 |
| 16.67 to 17.33 | 0.0948 | 0.0829 | 0.0009 | 0.0110 |
| 17.33 to 18.00 | 0.0736 | 0.0643 | 0.0017 | 0.0076 |
| 18.00 to 18.67 | 0.0717 | 0.0620 | 0.0007 | 0.0090 |
| 18.67 to 19.33 | 0.0998 | 0.0861 | 0.0011 | 0.0126 |
| 19.33 to 20.00 | 0.0407 | 0.0370 | 0.0018 | 0.0018 |

#### Heat capacity and entropy

With x = hν/kT, a mode adds k·x²eˣ/(eˣ − 1)² to the heat capacity, k[x/(eˣ − 1) − ln(1 − e⁻ˣ)] to the entropy, and hν/2 + kT ln(1 − e⁻ˣ) to the free energy. These are averaged over the mesh, and given per atom. The mean square frequency is 95.75 THz², which corresponds to a Debye temperature of (h/k)·√(5⟨ν²⟩/3) = 606 K.

| T (K) | Free energy (meV) | Energy (meV) | Entropy (k) | Cv (k) | Cv (J/(g K)) |
| --- | --- | --- | --- | --- | --- |
| 0 | 50.05 | 50.05 | 0.0000 | 0.0000 | 0.0000 |
| 30 | 49.90 | 50.39 | 0.1884 | 0.3670 | 0.0745 |
| 40 | 49.68 | 50.78 | 0.3183 | 0.5433 | 0.1102 |
| 50 | 49.35 | 51.32 | 0.4576 | 0.7092 | 0.1439 |
| 75 | 47.98 | 53.26 | 0.8175 | 1.0808 | 0.2193 |
| 100 | 45.83 | 55.93 | 1.1721 | 1.3887 | 0.2818 |
| 125 | 42.94 | 59.20 | 1.5099 | 1.6405 | 0.3329 |
| 150 | 39.34 | 62.97 | 1.8279 | 1.8477 | 0.3750 |
| 200 | 30.19 | 71.65 | 2.4052 | 2.1607 | 0.4385 |
| 250 | 18.71 | 81.45 | 2.9119 | 2.3750 | 0.4820 |
| 300 | 5.19 | 92.02 | 3.3588 | 2.5228 | 0.5119 |
| 350 | −10.16 | 103.12 | 3.7559 | 2.6267 | 0.5330 |
| 400 | −27.12 | 114.61 | 4.1118 | 2.7014 | 0.5482 |
| 450 | −45.54 | 126.37 | 4.4333 | 2.7565 | 0.5594 |
| 500 | −65.28 | 138.34 | 4.7260 | 2.7979 | 0.5678 |
| 600 | −108.29 | 162.72 | 5.2415 | 2.8548 | 0.5793 |
| 700 | −155.41 | 187.49 | 5.6845 | 2.8907 | 0.5866 |
| 800 | −206.10 | 212.51 | 6.0722 | 2.9148 | 0.5915 |
| 900 | −259.94 | 237.70 | 6.4165 | 2.9316 | 0.5949 |
| 1000 | −316.59 | 263.02 | 6.7261 | 2.9438 | 0.5974 |

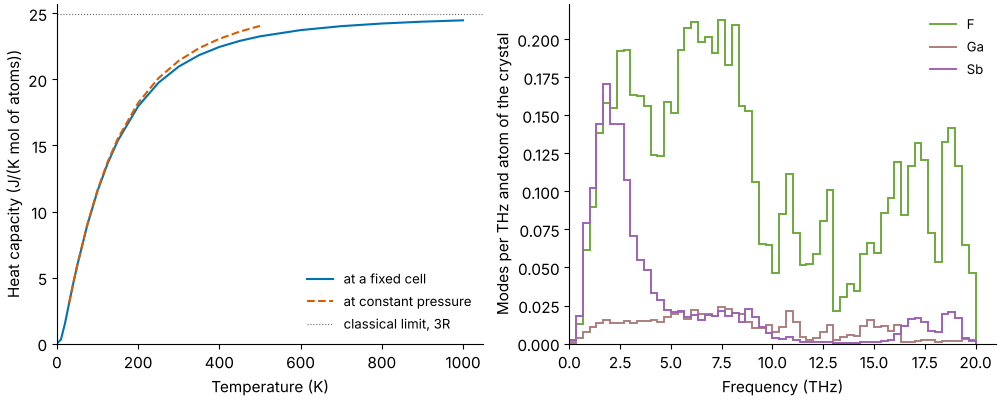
The lattice's heat capacity in S18 (left), and the density of the phonons from which it comes, divided among the elements by their shares of each mode's kinetic energy (right). The curve at constant pressure ends before the strain from warming passes 1.7% in the mean or 3% in one direction.

#### Stiffness

The cell was strained by ±0.6% in each of the six Voigt directions, with shears as engineering strains, and its atoms were relaxed each time. x, y and z are the Cartesian axes in which the conventional cell's unit vectors are a = (1.000, 0.001, −0.001), b = (0.135, 0.991, 0.002), c = (0.110, 0.172, 0.979). Stresses are in GPa, and positive in tension.

| Strain | xx | yy | zz | yz | xz | xy | Energy (meV/atom) | Largest shift (Å) |
| --- | --- | --- | --- | --- | --- | --- | --- | --- |
| +xx | 0.219 | 0.087 | 0.043 | 0.000 | −0.003 | 0.022 | 0.066 | 0.018 |
| −xx | −0.234 | −0.092 | −0.046 | 0.000 | 0.003 | −0.023 | 0.069 | 0.018 |
| +yy | 0.087 | 0.363 | 0.004 | 0.011 | 0.004 | 0.053 | 0.106 | 0.023 |
| −yy | −0.092 | −0.385 | −0.005 | −0.011 | −0.005 | −0.059 | 0.111 | 0.023 |
| +zz | 0.043 | 0.001 | 0.187 | 0.013 | 0.003 | −0.002 | 0.057 | 0.078 |
| −zz | −0.046 | −0.007 | −0.198 | −0.014 | −0.004 | 0.002 | 0.057 | 0.075 |
| +yz | −0.001 | 0.010 | 0.010 | 0.036 | 0.003 | −0.003 | 0.012 | 0.032 |
| −yz | 0.000 | −0.012 | −0.017 | −0.035 | −0.004 | 0.005 | 0.010 | 0.034 |
| +xz | −0.003 | 0.004 | 0.002 | 0.004 | 0.050 | 0.013 | 0.016 | 0.021 |
| −xz | 0.002 | −0.005 | −0.004 | −0.003 | −0.051 | −0.014 | 0.017 | 0.022 |
| +xy | 0.023 | 0.053 | −0.003 | −0.004 | 0.013 | 0.068 | 0.022 | 0.022 |
| −xy | −0.023 | −0.058 | 0.001 | 0.004 | −0.014 | −0.068 | 0.022 | 0.023 |

Each column of the stiffness is the difference between two such stresses over 0.012. So C₁₁ = (0.219 − (−0.234))/0.012 = 37.7 GPa. Making the matrix symmetric and giving it the relaxed structure's symmetry changes no entry by more than 0.1 GPa.

| C (GPa) | xx | yy | zz | yz | xz | xy |
| --- | --- | --- | --- | --- | --- | --- |
| xx | 37.7 | 14.9 | 7.4 | 0.0 | −0.5 | 3.8 |
| yy | 14.9 | 62.3 | 0.7 | 1.8 | 0.7 | 9.3 |
| zz | 7.4 | 0.7 | 32.1 | 2.2 | 0.5 | −0.3 |
| yz | 0.0 | 1.8 | 2.2 | 5.9 | 0.6 | −0.7 |
| xz | −0.5 | 0.7 | 0.5 | 0.6 | 8.4 | 2.3 |
| xy | 3.8 | 9.3 | −0.3 | −0.7 | 2.3 | 11.4 |

Its least eigenvalue is 5.1 GPa, so it resists every strain. Its inverse is the compliance S, and one over the sum of S's upper left nine entries is the static bulk modulus under even pressure, 16.7 GPa.

#### Grüneisen parameters

The force constants were calculated again in each of the twelve strained cells. A mode with eigenvector e and angular frequency ω then has γᵢ = −⟨e|∂D/∂εᵢ|e⟩/(2ω²) = −∂ln ω/∂εᵢ, where D is the dynamical matrix, and its volume parameter is the mean of γ along x, y and z. The optical modes at Γ are these. Modes within 0.005 THz share their mean. No separate long-range electric term is added to the phonons, so the splitting of longitudinal from transverse optical modes is missing at Γ and rough near it.

| Mode | THz | Mostly | γ xx | γ yy | γ zz | γ volume |
| --- | --- | --- | --- | --- | --- | --- |
| 4 | 0.58 | F 41% | 1.72 | 2.76 | 2.15 | 2.21 |
| 5 | 0.61 | Sb 42% | 1.49 | 3.10 | 6.41 | 3.67 |
| 6 | 0.82 | Sb 65% | 0.55 | 2.90 | 4.35 | 2.60 |
| 7 | 0.83 | Sb 59% | 0.87 | 0.52 | 1.07 | 0.82 |
| 8 | 1.04 | Sb 55% | 0.55 | 1.61 | 4.14 | 2.10 |
| 9 | 1.12 | Sb 52% | 0.96 | 1.48 | 0.71 | 1.05 |
| 10 | 1.23 | Sb 49% | 0.81 | 2.02 | 2.34 | 1.72 |
| 11 | 1.28 | Sb 55% | 0.57 | 2.63 | 0.98 | 1.39 |
| 12 | 1.32 | Sb 55% | 0.26 | 2.46 | 1.31 | 1.34 |
| 13 | 1.48 | Sb 51% | 0.27 | 2.14 | 1.78 | 1.40 |
| 14 | 1.55 | Sb 62% | −0.36 | 0.95 | 1.30 | 0.63 |
| 15 | 1.62 | Sb 59% | 0.91 | 2.29 | 1.36 | 1.52 |
| 16 | 1.67 | Sb 52% | 0.83 | 1.59 | 1.90 | 1.44 |
| 17 | 1.70 | Sb 58% | 0.67 | 2.58 | 1.26 | 1.50 |
| 18 | 1.77 | Sb 52% | 1.61 | 0.99 | 0.96 | 1.19 |
| 19 | 1.84 | Sb 64% | 1.56 | 0.67 | 0.89 | 1.04 |
| 20 | 1.88 | Sb 63% | 0.74 | 0.61 | 1.53 | 0.96 |
| 21 | 1.93 | F 50% | 0.78 | 1.86 | 0.58 | 1.07 |
| 22 | 1.96 | Sb 52% | 0.78 | 3.17 | 0.85 | 1.60 |
| 23 | 2.02 | F 65% | 1.74 | 1.11 | 2.87 | 1.91 |
| 24 | 2.14 | F 49% | 1.00 | 1.15 | 1.28 | 1.14 |
| 25 | 2.21 | F 73% | 1.33 | 1.88 | 1.47 | 1.56 |
| 26 | 2.24 | F 50% | 0.73 | 1.60 | 1.99 | 1.44 |
| 27 | 2.27 | F 53% | 1.02 | 1.86 | 2.01 | 1.63 |
| 28 | 2.31 | F 64% | 0.98 | 1.82 | 1.95 | 1.58 |
| 29 | 2.35 | F 54% | 1.05 | 1.12 | 1.55 | 1.24 |
| 30 | 2.40 | F 63% | 1.41 | 1.07 | 0.69 | 1.06 |
| 31 | 2.46 | F 55% | 1.37 | 1.49 | 1.21 | 1.36 |
| 32 | 2.55 | F 59% | 1.47 | 2.24 | 0.56 | 1.42 |
| 33 | 2.68 | F 72% | 1.89 | 1.97 | 0.81 | 1.55 |
| 34 | 2.75 | F 55% | 1.13 | 1.86 | 1.45 | 1.48 |
| 35 | 2.80 | F 66% | 0.63 | 2.05 | 0.71 | 1.13 |
| 36 | 2.85 | F 70% | 0.46 | 2.85 | 0.97 | 1.43 |
| 37 | 2.99 | F 70% | 1.37 | 2.92 | 0.58 | 1.62 |
| 38 | 3.06 | F 68% | 1.40 | 1.87 | 0.93 | 1.40 |
| 39 | 3.13 | F 76% | 1.99 | 1.01 | 1.19 | 1.40 |
| 40 | 3.19 | F 74% | 1.03 | 2.35 | 0.93 | 1.44 |
| 41 | 3.25 | F 72% | 0.74 | 0.78 | 1.32 | 0.95 |
| 42 | 3.35 | F 72% | 1.21 | 1.58 | 0.72 | 1.17 |
| 43 | 3.41 | F 75% | 1.36 | 1.71 | 0.41 | 1.16 |
| 44 | 3.48 | F 68% | 0.36 | 0.81 | 0.98 | 0.72 |
| 45 | 3.55 | F 82% | 2.27 | 0.98 | 0.70 | 1.32 |
| 46 | 3.64 | F 70% | 1.28 | 1.03 | 0.60 | 0.97 |
| 47 | 3.69 | F 81% | 1.27 | 0.90 | 0.27 | 0.81 |
| 48 | 3.80 | F 71% | 0.94 | 1.13 | 0.33 | 0.80 |
| 49 | 3.87 | F 76% | 1.43 | 1.78 | 0.28 | 1.16 |
| 50 | 3.91 | F 77% | 1.51 | 1.55 | −0.09 | 0.99 |
| 51 | 4.03 | F 68% | 0.43 | 1.80 | 0.30 | 0.84 |
| 52 | 4.09 | F 72% | 0.64 | 2.08 | 0.09 | 0.94 |
| 53 | 4.26 | F 82% | 0.93 | 1.65 | 0.85 | 1.14 |
| 54 | 4.33 | F 69% | 0.62 | 1.29 | 0.26 | 0.72 |
| 55 | 4.37 | F 75% | 1.04 | 1.29 | 0.95 | 1.09 |
| 56 | 4.45 | F 74% | 0.66 | 1.61 | 0.49 | 0.92 |
| 57 | 4.50 | F 77% | 0.74 | 1.03 | 0.34 | 0.70 |
| 58 | 4.60 | F 78% | 0.66 | 0.65 | 0.44 | 0.58 |
| 59 | 4.68 | F 65% | 0.48 | 1.10 | 0.78 | 0.79 |
| 60 | 4.82 | F 83% | 0.70 | 0.99 | 0.23 | 0.64 |
| 61 | 5.00 | F 78% | 0.80 | 1.20 | −0.06 | 0.65 |
| 62 | 5.15 | F 82% | 0.66 | 0.59 | 1.07 | 0.77 |
| 63 | 5.25 | F 85% | 0.64 | 1.13 | 0.52 | 0.76 |
| 64 | 5.34 | F 76% | 0.36 | 0.56 | −0.06 | 0.29 |
| 65 | 5.39 | F 82% | 0.61 | 0.39 | 0.76 | 0.59 |
| 66 | 5.51 | F 82% | 0.37 | 0.47 | 0.39 | 0.41 |
| 67 | 5.58 | F 88% | 0.27 | 1.00 | 0.33 | 0.54 |
| 68 | 5.64 | F 79% | 0.43 | 0.52 | 0.67 | 0.54 |
| 69 | 5.73 | F 83% | 0.50 | 0.81 | 0.99 | 0.77 |
| 70 | 5.77 | F 90% | 0.46 | 0.49 | 0.71 | 0.55 |
| 71 | 5.85 | F 93% | 0.27 | 0.57 | 0.36 | 0.40 |
| 72 | 5.94 | F 88% | 0.46 | 0.58 | 0.39 | 0.47 |
| 73 | 5.97 | F 87% | 0.51 | 0.77 | 0.28 | 0.52 |
| 74 | 6.06 | F 88% | 0.50 | 1.05 | 0.42 | 0.66 |
| 75 | 6.17 | F 81% | 0.76 | 1.08 | 0.23 | 0.69 |
| 76 | 6.21 | F 72% | 0.64 | 0.83 | 0.36 | 0.61 |
| 77 | 6.27 | F 81% | 0.58 | 0.85 | 0.45 | 0.63 |
| 78 | 6.37 | F 78% | 0.35 | 0.41 | 0.38 | 0.38 |
| 79 | 6.47 | F 92% | 0.37 | 0.34 | 0.62 | 0.44 |
| 80 | 6.54 | F 88% | 0.50 | 0.58 | 0.39 | 0.49 |
| 81 | 6.58 | F 85% | 0.43 | 0.71 | 0.34 | 0.49 |
| 82 | 6.69 | F 88% | 0.72 | 0.46 | 0.65 | 0.61 |
| 83 | 6.80 | F 85% | 0.43 | 0.30 | 0.45 | 0.39 |
| 84 | 6.89 | F 86% | 0.47 | 0.58 | 0.10 | 0.39 |
| 85 | 6.92 | F 85% | 0.50 | 0.48 | 0.59 | 0.53 |
| 86 | 6.99 | F 87% | 0.60 | 0.46 | 0.53 | 0.53 |
| 87 | 7.02 | F 85% | 0.46 | 0.17 | 0.66 | 0.43 |
| 88 | 7.04 | F 86% | 0.26 | 0.34 | 0.72 | 0.44 |
| 89 | 7.12 | F 85% | 0.39 | 0.53 | 0.45 | 0.46 |
| 90 | 7.19 | F 82% | 0.26 | 0.27 | 0.40 | 0.31 |
| 91 | 7.32 | F 86% | 0.44 | 0.50 | 0.88 | 0.61 |
| 92 | 7.39 | F 83% | 0.28 | 0.50 | 0.19 | 0.32 |
| 93 | 7.45 | F 77% | 0.23 | 0.34 | 0.38 | 0.31 |
| 94 | 7.57 | F 79% | 0.33 | 0.34 | 0.63 | 0.43 |
| 95 | 7.59 | F 83% | 0.23 | 0.24 | 0.33 | 0.27 |
| 96 | 7.66 | F 81% | 0.39 | 0.21 | 0.70 | 0.43 |
| 97 | 7.71 | F 84% | 0.20 | 0.40 | −0.01 | 0.20 |
| 98 | 7.75 | F 73% | 0.24 | 0.38 | 0.38 | 0.33 |
| 99 | 7.86 | F 74% | 0.34 | 0.32 | 0.84 | 0.50 |
| 100 | 7.91 | F 83% | 0.20 | 0.37 | 0.60 | 0.39 |
| 101 | 8.10 | F 83% | 0.28 | 0.51 | 0.53 | 0.44 |
| 102 | 8.19 | F 71% | 0.11 | 0.39 | 0.45 | 0.31 |
| 103 | 8.23 | F 83% | 0.32 | 0.36 | 0.64 | 0.44 |
| 104 | 8.30 | F 83% | 0.28 | 0.28 | 0.64 | 0.40 |
| 105 | 8.33 | F 82% | 0.21 | 0.31 | 0.05 | 0.19 |
| 106 | 8.37 | F 78% | 0.23 | 0.21 | 0.49 | 0.31 |
| 107 | 8.43 | F 71% | 0.39 | 0.23 | 0.37 | 0.33 |
| 108 | 8.60 | F 80% | 0.38 | 0.58 | 0.49 | 0.48 |
| 109 | 8.84 | F 88% | 0.21 | 0.58 | 1.07 | 0.62 |
| 110 | 8.88 | F 84% | 0.20 | 0.45 | 0.87 | 0.51 |
| 111 | 8.92 | F 75% | 0.41 | 0.48 | 0.34 | 0.41 |
| 112 | 8.97 | F 72% | 0.32 | 0.23 | 0.84 | 0.47 |
| 113 | 9.18 | F 76% | 0.18 | 0.48 | 0.87 | 0.51 |
| 114 | 9.29 | F 76% | 0.17 | 0.50 | 0.95 | 0.54 |
| 115 | 9.52 | F 68% | 0.39 | 0.76 | 0.28 | 0.48 |
| 116 | 9.74 | F 72% | 0.64 | 0.96 | 0.20 | 0.60 |
| 117 | 9.87 | F 81% | 0.53 | 1.46 | 0.57 | 0.85 |
| 118 | 9.98 | F 80% | 0.36 | 1.10 | 0.39 | 0.62 |
| 119 | 10.26 | F 88% | 0.65 | 1.13 | 0.74 | 0.84 |
| 120 | 10.40 | F 81% | 0.73 | 1.61 | 0.29 | 0.87 |
| 121 | 10.57 | F 79% | 0.67 | 0.85 | 0.38 | 0.63 |
| 122 | 10.74 | F 88% | 0.45 | 0.92 | 0.38 | 0.58 |
| 123 | 10.92 | F 84% | 0.42 | 0.66 | 0.62 | 0.57 |
| 124 | 11.01 | F 84% | 0.44 | 0.45 | 0.96 | 0.61 |
| 125 | 11.62 | F 98% | 0.57 | 0.59 | 0.60 | 0.59 |
| 126 | 11.75 | F 91% | 0.77 | 0.89 | 0.57 | 0.74 |
| 127 | 11.97 | F 93% | 0.84 | 1.11 | 0.24 | 0.73 |
| 128 | 12.12 | F 92% | 0.33 | 0.31 | 0.37 | 0.34 |
| 129 | 12.39 | F 95% | 0.54 | 0.52 | 0.44 | 0.50 |
| 130 | 12.70 | F 89% | 0.25 | 0.47 | 0.30 | 0.34 |
| 131 | 12.86 | F 85% | 0.36 | 0.34 | 0.42 | 0.38 |
| 132 | 13.93 | F 88% | 0.40 | 0.66 | −0.02 | 0.35 |
| 133 | 14.16 | F 90% | 0.38 | 0.60 | 0.08 | 0.35 |
| 134 | 14.32 | F 82% | −0.02 | 0.33 | 0.38 | 0.23 |
| 135 | 14.34 | F 93% | 0.32 | 0.40 | 0.12 | 0.28 |
| 136 | 14.63 | F 84% | 0.17 | 0.76 | 0.43 | 0.45 |
| 137 | 15.21 | F 85% | 0.21 | 0.44 | 0.32 | 0.32 |
| 138 | 15.29 | F 87% | 0.19 | 0.27 | 0.36 | 0.28 |
| 139 | 15.69 | F 83% | 0.03 | −0.05 | 0.21 | 0.06 |
| 140 | 15.76 | F 87% | 0.06 | −0.23 | 0.14 | −0.01 |
| 141 | 15.77 | F 89% | 0.45 | 0.47 | 0.05 | 0.32 |
| 142 | 15.89 | F 87% | 0.01 | −0.11 | 0.21 | 0.04 |
| 143 | 15.91 | F 92% | 0.58 | 0.57 | 0.19 | 0.45 |
| 144 | 15.99 | F 89% | −0.12 | −0.36 | 0.43 | −0.02 |
| 145 | 16.03 | F 89% | −0.01 | 0.20 | 0.21 | 0.13 |
| 146 | 16.12 | F 82% | −0.15 | −0.10 | 0.03 | −0.07 |
| 147 | 16.36 | F 87% | −0.37 | −0.23 | 0.00 | −0.20 |
| 148 | 16.44 | F 88% | −0.40 | −0.31 | 0.17 | −0.18 |
| 149 | 16.58 | F 87% | −0.99 | −0.12 | −0.02 | −0.38 |
| 150 | 16.65 | F 86% | −1.29 | 0.04 | 0.00 | −0.42 |
| 151 | 16.80 | F 88% | −0.43 | −0.21 | −0.04 | −0.23 |
| 152 | 16.88 | F 87% | −0.46 | −0.27 | −0.12 | −0.28 |
| 153 | 17.05 | F 86% | −0.56 | −0.12 | 0.14 | −0.18 |
| 154 | 17.09 | F 87% | −0.54 | −0.03 | −0.14 | −0.23 |
| 155 | 17.38 | F 87% | −0.34 | −0.08 | −0.08 | −0.17 |
| 156 | 17.63 | F 87% | 0.00 | 0.21 | 0.03 | 0.08 |
| 157 | 17.97 | F 88% | −0.09 | 0.03 | 0.19 | 0.04 |
| 158 | 18.00 | F 86% | −0.25 | −0.24 | −0.01 | −0.17 |
| 159 | 18.21 | F 86% | −0.30 | −0.12 | 0.08 | −0.11 |
| 160 | 18.25 | F 86% | −0.21 | −0.14 | 0.26 | −0.03 |
| 161 | 18.47 | F 86% | −0.02 | −0.10 | 0.00 | −0.04 |
| 162 | 18.65 | F 86% | −0.05 | −0.10 | 0.03 | −0.04 |
| 163 | 18.81 | F 85% | 0.04 | −0.09 | 0.11 | 0.02 |
| 164 | 18.84 | F 85% | −0.02 | −0.22 | −0.14 | −0.13 |
| 165 | 19.20 | F 86% | 0.08 | −0.11 | 0.16 | 0.04 |
| 166 | 19.35 | F 91% | 0.68 | 0.45 | −0.06 | 0.35 |
| 167 | 19.45 | F 87% | 0.32 | 0.11 | −0.07 | 0.12 |
| 168 | 19.55 | F 95% | 1.06 | 0.89 | −0.03 | 0.64 |

Over the whole mesh, with the branches numbered by frequency at each wave vector:

| Branch | Range (THz) | Mean γ | Its standard deviation | Heat capacity at 300 K (k) | Mostly |
| --- | --- | --- | --- | --- | --- |
| 1 | 0.54i to 0.85 | 1.56 | 1.32 | 0.865 | Sb 51% |
| 2 | 0.19i to 1.07 | 1.66 | 1.01 | 0.994 | Sb 54% |
| 3 | 0.14 to 1.15 | 1.54 | 0.65 | 0.998 | Sb 51% |
| 4 | 0.36 to 1.28 | 1.72 | 0.46 | 0.998 | Sb 50% |
| 5 | 0.63 to 1.34 | 1.67 | 0.42 | 0.997 | Sb 51% |
| 6 | 0.79 to 1.45 | 1.59 | 0.39 | 0.997 | Sb 49% |
| 7 | 0.87 to 1.49 | 1.60 | 0.36 | 0.997 | Sb 49% |
| 8 | 0.97 to 1.54 | 1.67 | 0.33 | 0.996 | Sb 50% |
| 9 | 1.11 to 1.59 | 1.62 | 0.34 | 0.996 | Sb 48% |
| 10 | 1.23 to 1.64 | 1.64 | 0.27 | 0.995 | Sb 48% |
| 11 | 1.25 to 1.71 | 1.56 | 0.24 | 0.995 | Sb 49% |
| 12 | 1.32 to 1.75 | 1.50 | 0.25 | 0.995 | Sb 49% |
| 13 | 1.43 to 1.80 | 1.43 | 0.21 | 0.994 | Sb 49% |
| 14 | 1.51 to 1.83 | 1.36 | 0.24 | 0.994 | Sb 50% |
| 15 | 1.58 to 1.88 | 1.35 | 0.21 | 0.993 | Sb 51% |
| 16 | 1.63 to 1.93 | 1.32 | 0.21 | 0.993 | Sb 50% |
| 17 | 1.68 to 2.03 | 1.37 | 0.21 | 0.993 | Sb 51% |
| 18 | 1.72 to 2.06 | 1.37 | 0.21 | 0.992 | Sb 51% |
| 19 | 1.77 to 2.10 | 1.36 | 0.22 | 0.992 | Sb 50% |
| 20 | 1.80 to 2.13 | 1.38 | 0.24 | 0.991 | Sb 49% |
| 21 | 1.88 to 2.18 | 1.39 | 0.19 | 0.991 | Sb 48% |
| 22 | 1.93 to 2.23 | 1.38 | 0.21 | 0.991 | Sb 49% |
| 23 | 1.99 to 2.28 | 1.38 | 0.21 | 0.990 | F 49% |
| 24 | 2.12 to 2.31 | 1.42 | 0.17 | 0.989 | F 49% |
| 25 | 2.16 to 2.39 | 1.44 | 0.18 | 0.989 | F 52% |
| 26 | 2.22 to 2.44 | 1.45 | 0.16 | 0.988 | F 52% |
| 27 | 2.27 to 2.50 | 1.45 | 0.16 | 0.988 | F 54% |
| 28 | 2.31 to 2.54 | 1.44 | 0.16 | 0.987 | F 55% |
| 29 | 2.37 to 2.58 | 1.44 | 0.13 | 0.987 | F 54% |
| 30 | 2.40 to 2.63 | 1.40 | 0.16 | 0.986 | F 56% |
| 31 | 2.46 to 2.66 | 1.35 | 0.15 | 0.986 | F 55% |
| 32 | 2.57 to 2.74 | 1.38 | 0.12 | 0.985 | F 60% |
| 33 | 2.64 to 2.78 | 1.34 | 0.15 | 0.985 | F 60% |
| 34 | 2.70 to 2.84 | 1.35 | 0.15 | 0.984 | F 60% |
| 35 | 2.76 to 2.87 | 1.34 | 0.13 | 0.983 | F 61% |
| 36 | 2.81 to 2.93 | 1.35 | 0.13 | 0.983 | F 62% |
| 37 | 2.85 to 2.99 | 1.38 | 0.13 | 0.982 | F 62% |
| 38 | 2.92 to 3.08 | 1.36 | 0.14 | 0.981 | F 65% |
| 39 | 2.96 to 3.15 | 1.32 | 0.16 | 0.980 | F 65% |
| 40 | 3.01 to 3.21 | 1.31 | 0.17 | 0.979 | F 66% |
| 41 | 3.09 to 3.31 | 1.21 | 0.15 | 0.978 | F 66% |
| 42 | 3.19 to 3.37 | 1.15 | 0.13 | 0.977 | F 68% |
| 43 | 3.27 to 3.47 | 1.16 | 0.14 | 0.976 | F 69% |
| 44 | 3.32 to 3.53 | 1.15 | 0.16 | 0.975 | F 70% |
| 45 | 3.41 to 3.62 | 1.11 | 0.17 | 0.974 | F 70% |
| 46 | 3.47 to 3.68 | 1.03 | 0.17 | 0.973 | F 70% |
| 47 | 3.56 to 3.74 | 0.95 | 0.11 | 0.972 | F 72% |
| 48 | 3.67 to 3.85 | 0.98 | 0.15 | 0.970 | F 72% |
| 49 | 3.74 to 3.89 | 0.95 | 0.16 | 0.969 | F 70% |
| 50 | 3.82 to 3.99 | 0.90 | 0.13 | 0.968 | F 70% |
| 51 | 3.89 to 4.14 | 0.78 | 0.14 | 0.967 | F 71% |
| 52 | 3.95 to 4.21 | 0.72 | 0.14 | 0.965 | F 71% |
| 53 | 4.06 to 4.26 | 0.76 | 0.15 | 0.963 | F 71% |
| 54 | 4.14 to 4.43 | 0.78 | 0.13 | 0.962 | F 73% |
| 55 | 4.26 to 4.61 | 0.73 | 0.13 | 0.959 | F 74% |
| 56 | 4.37 to 4.68 | 0.72 | 0.11 | 0.958 | F 75% |
| 57 | 4.46 to 4.77 | 0.66 | 0.09 | 0.956 | F 77% |
| 58 | 4.56 to 4.89 | 0.58 | 0.11 | 0.954 | F 78% |
| 59 | 4.61 to 4.94 | 0.58 | 0.13 | 0.953 | F 80% |
| 60 | 4.79 to 5.04 | 0.55 | 0.09 | 0.951 | F 80% |
| 61 | 4.85 to 5.08 | 0.56 | 0.09 | 0.949 | F 80% |
| 62 | 4.96 to 5.19 | 0.59 | 0.11 | 0.947 | F 80% |
| 63 | 5.11 to 5.31 | 0.52 | 0.10 | 0.944 | F 79% |
| 64 | 5.15 to 5.39 | 0.48 | 0.10 | 0.943 | F 79% |
| 65 | 5.23 to 5.46 | 0.49 | 0.08 | 0.941 | F 80% |
| 66 | 5.34 to 5.56 | 0.47 | 0.08 | 0.939 | F 81% |
| 67 | 5.40 to 5.63 | 0.49 | 0.08 | 0.938 | F 81% |
| 68 | 5.49 to 5.75 | 0.53 | 0.09 | 0.936 | F 82% |
| 69 | 5.57 to 5.79 | 0.53 | 0.12 | 0.934 | F 86% |
| 70 | 5.64 to 5.85 | 0.54 | 0.10 | 0.933 | F 86% |
| 71 | 5.72 to 5.94 | 0.55 | 0.09 | 0.931 | F 86% |
| 72 | 5.79 to 6.00 | 0.53 | 0.08 | 0.929 | F 86% |
| 73 | 5.88 to 6.07 | 0.56 | 0.07 | 0.928 | F 86% |
| 74 | 5.93 to 6.14 | 0.58 | 0.09 | 0.926 | F 85% |
| 75 | 6.00 to 6.19 | 0.57 | 0.12 | 0.925 | F 84% |
| 76 | 6.04 to 6.28 | 0.59 | 0.10 | 0.923 | F 82% |
| 77 | 6.12 to 6.38 | 0.60 | 0.09 | 0.921 | F 84% |
| 78 | 6.18 to 6.44 | 0.54 | 0.11 | 0.919 | F 85% |
| 79 | 6.23 to 6.52 | 0.56 | 0.11 | 0.918 | F 86% |
| 80 | 6.34 to 6.60 | 0.54 | 0.09 | 0.915 | F 85% |
| 81 | 6.38 to 6.68 | 0.49 | 0.08 | 0.913 | F 84% |
| 82 | 6.46 to 6.76 | 0.49 | 0.10 | 0.912 | F 86% |
| 83 | 6.54 to 6.84 | 0.52 | 0.11 | 0.910 | F 85% |
| 84 | 6.61 to 6.93 | 0.50 | 0.08 | 0.908 | F 84% |
| 85 | 6.69 to 6.99 | 0.47 | 0.07 | 0.906 | F 83% |
| 86 | 6.79 to 7.03 | 0.48 | 0.07 | 0.904 | F 84% |
| 87 | 6.86 to 7.06 | 0.43 | 0.09 | 0.902 | F 85% |
| 88 | 6.93 to 7.13 | 0.44 | 0.08 | 0.900 | F 84% |
| 89 | 7.06 to 7.20 | 0.44 | 0.07 | 0.898 | F 84% |
| 90 | 7.15 to 7.33 | 0.44 | 0.07 | 0.896 | F 84% |
| 91 | 7.20 to 7.39 | 0.40 | 0.07 | 0.894 | F 84% |
| 92 | 7.31 to 7.49 | 0.37 | 0.05 | 0.892 | F 83% |
| 93 | 7.37 to 7.55 | 0.37 | 0.06 | 0.890 | F 83% |
| 94 | 7.44 to 7.59 | 0.39 | 0.04 | 0.887 | F 83% |
| 95 | 7.50 to 7.66 | 0.39 | 0.04 | 0.886 | F 81% |
| 96 | 7.55 to 7.72 | 0.35 | 0.06 | 0.884 | F 80% |
| 97 | 7.65 to 7.77 | 0.35 | 0.06 | 0.882 | F 82% |
| 98 | 7.71 to 7.88 | 0.37 | 0.04 | 0.880 | F 81% |
| 99 | 7.78 to 7.96 | 0.43 | 0.06 | 0.878 | F 81% |
| 100 | 7.89 to 8.07 | 0.42 | 0.05 | 0.875 | F 84% |
| 101 | 7.97 to 8.15 | 0.41 | 0.06 | 0.872 | F 82% |
| 102 | 8.05 to 8.22 | 0.43 | 0.04 | 0.870 | F 85% |
| 103 | 8.12 to 8.26 | 0.41 | 0.05 | 0.868 | F 85% |
| 104 | 8.18 to 8.32 | 0.37 | 0.09 | 0.867 | F 84% |
| 105 | 8.27 to 8.44 | 0.38 | 0.08 | 0.864 | F 82% |
| 106 | 8.36 to 8.58 | 0.38 | 0.07 | 0.861 | F 80% |
| 107 | 8.42 to 8.63 | 0.35 | 0.07 | 0.859 | F 82% |
| 108 | 8.49 to 8.76 | 0.41 | 0.06 | 0.856 | F 83% |
| 109 | 8.59 to 8.86 | 0.49 | 0.04 | 0.852 | F 83% |
| 110 | 8.66 to 8.94 | 0.52 | 0.04 | 0.849 | F 79% |
| 111 | 8.83 to 9.00 | 0.54 | 0.03 | 0.846 | F 82% |
| 112 | 8.88 to 9.14 | 0.52 | 0.04 | 0.844 | F 79% |
| 113 | 8.95 to 9.33 | 0.55 | 0.04 | 0.840 | F 80% |
| 114 | 9.12 to 9.45 | 0.52 | 0.05 | 0.836 | F 78% |
| 115 | 9.20 to 9.68 | 0.54 | 0.05 | 0.831 | F 75% |
| 116 | 9.33 to 9.86 | 0.57 | 0.06 | 0.827 | F 77% |
| 117 | 9.76 to 10.02 | 0.68 | 0.07 | 0.815 | F 78% |
| 118 | 9.87 to 10.18 | 0.64 | 0.08 | 0.810 | F 78% |
| 119 | 10.23 to 10.50 | 0.68 | 0.06 | 0.800 | F 87% |
| 120 | 10.37 to 10.72 | 0.66 | 0.10 | 0.794 | F 86% |
| 121 | 10.48 to 10.86 | 0.68 | 0.06 | 0.788 | F 83% |
| 122 | 10.68 to 11.03 | 0.63 | 0.06 | 0.783 | F 80% |
| 123 | 10.76 to 11.10 | 0.60 | 0.06 | 0.779 | F 80% |
| 124 | 10.90 to 11.36 | 0.63 | 0.03 | 0.773 | F 83% |
| 125 | 11.15 to 11.73 | 0.64 | 0.06 | 0.764 | F 87% |
| 126 | 11.47 to 12.03 | 0.55 | 0.08 | 0.753 | F 91% |
| 127 | 11.76 to 12.23 | 0.58 | 0.06 | 0.743 | F 94% |
| 128 | 12.09 to 12.44 | 0.45 | 0.09 | 0.732 | F 93% |
| 129 | 12.26 to 12.69 | 0.46 | 0.10 | 0.724 | F 91% |
| 130 | 12.50 to 12.82 | 0.43 | 0.07 | 0.718 | F 89% |
| 131 | 12.72 to 13.23 | 0.46 | 0.08 | 0.711 | F 89% |
| 132 | 12.89 to 13.76 | 0.45 | 0.07 | 0.704 | F 88% |
| 133 | 13.31 to 14.14 | 0.56 | 0.07 | 0.680 | F 87% |
| 134 | 13.41 to 14.30 | 0.49 | 0.08 | 0.674 | F 86% |
| 135 | 14.27 to 14.61 | 0.24 | 0.04 | 0.655 | F 83% |
| 136 | 14.51 to 14.84 | 0.29 | 0.04 | 0.645 | F 83% |
| 137 | 14.64 to 15.20 | 0.25 | 0.03 | 0.636 | F 79% |
| 138 | 14.81 to 15.35 | 0.21 | 0.03 | 0.630 | F 81% |
| 139 | 15.22 to 15.71 | 0.24 | 0.08 | 0.619 | F 85% |
| 140 | 15.32 to 15.76 | 0.20 | 0.08 | 0.615 | F 86% |
| 141 | 15.49 to 15.92 | 0.34 | 0.15 | 0.604 | F 91% |
| 142 | 15.57 to 16.00 | 0.34 | 0.11 | 0.602 | F 91% |
| 143 | 15.90 to 16.18 | 0.11 | 0.16 | 0.593 | F 87% |
| 144 | 15.97 to 16.28 | 0.12 | 0.14 | 0.589 | F 87% |
| 145 | 16.06 to 16.76 | −0.08 | 0.17 | 0.581 | F 87% |
| 146 | 16.11 to 16.82 | −0.03 | 0.18 | 0.579 | F 87% |
| 147 | 16.37 to 16.91 | −0.18 | 0.06 | 0.571 | F 87% |
| 148 | 16.46 to 16.99 | −0.20 | 0.09 | 0.568 | F 87% |
| 149 | 16.61 to 17.18 | −0.16 | 0.15 | 0.560 | F 88% |
| 150 | 16.67 to 17.23 | −0.13 | 0.11 | 0.558 | F 88% |
| 151 | 16.82 to 17.33 | −0.23 | 0.06 | 0.553 | F 87% |
| 152 | 16.92 to 17.43 | −0.18 | 0.06 | 0.550 | F 87% |
| 153 | 17.04 to 17.49 | −0.14 | 0.06 | 0.546 | F 87% |
| 154 | 17.12 to 17.65 | −0.06 | 0.07 | 0.540 | F 88% |
| 155 | 17.39 to 17.82 | −0.06 | 0.08 | 0.535 | F 88% |
| 156 | 17.63 to 18.02 | −0.08 | 0.13 | 0.528 | F 87% |
| 157 | 17.94 to 18.55 | −0.15 | 0.06 | 0.514 | F 87% |
| 158 | 18.01 to 18.62 | −0.11 | 0.04 | 0.510 | F 87% |
| 159 | 18.19 to 18.70 | −0.08 | 0.02 | 0.506 | F 87% |
| 160 | 18.26 to 18.77 | −0.06 | 0.03 | 0.503 | F 86% |
| 161 | 18.46 to 18.89 | −0.06 | 0.03 | 0.498 | F 86% |
| 162 | 18.65 to 18.94 | −0.04 | 0.03 | 0.494 | F 86% |
| 163 | 18.75 to 19.03 | −0.01 | 0.02 | 0.491 | F 86% |
| 164 | 18.84 to 19.17 | 0.01 | 0.04 | 0.486 | F 86% |
| 165 | 19.08 to 19.29 | −0.01 | 0.05 | 0.481 | F 86% |
| 166 | 19.20 to 19.45 | 0.05 | 0.11 | 0.478 | F 87% |
| 167 | 19.45 to 19.74 | 0.42 | 0.07 | 0.469 | F 91% |
| 168 | 19.55 to 20.00 | 0.51 | 0.08 | 0.462 | F 91% |

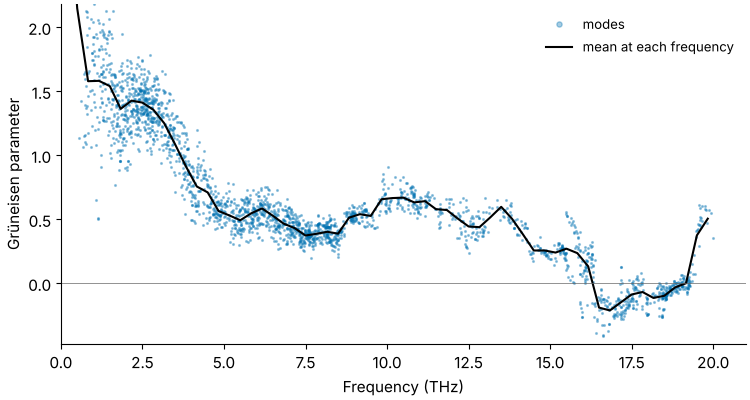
The volume Grüneisen parameters of 2,500 modes of S18 picked at random from the mesh, of which 8 lie outside the plot. A positive one softens as the crystal swells. Modes with a negative one hold 6.9% of the heat capacity at 300 K.

#### Expansion to first order

Warming at a fixed cell builds up a thermal pressure, positive in compression, whose slope with temperature is Σ c·γᵢ/V over the modes, where c is a mode's heat capacity. Letting the cell yield turns that into α = S·Σ c·γ/V. At 300 K, Cv = 2.5228 k per atom and V = 15.544 Å³ per atom, so Cv/V = 2.2408 MPa/K.

| Direction | γ, weighted by heat capacity | Thermal pressure's slope (MPa/K) | α (10⁻⁶/K) |
| --- | --- | --- | --- |
| xx | 0.729 | 1.633 | 25.94 |
| yy | 0.924 | 2.070 | 29.77 |
| zz | 0.618 | 1.386 | 38.23 |
| yz | −0.012 | −0.026 | −31.55 |
| xz | 0.061 | 0.136 | 19.59 |
| xy | 0.105 | 0.235 | −16.91 |

The first three add up to a volume coefficient of 93.9×10⁻⁶/K, and the shears are engineering strains. The tensor's principal values are 17.5, 20.5, 55.9×10⁻⁶/K. Zero-point motion alone swells the static cell by 1.07% in volume. The heat capacity at constant pressure adds T·V·α·C·α, which is 0.0529 k per atom at 300 K.

| T (K) | γ = αBV/Cv | α along a (10⁻⁶/K) | along b | along c | α volume | Volume over the static one (%) | Cp (J/(K mol of atoms)) |
| --- | --- | --- | --- | --- | --- | --- | --- |
| 30 | 1.382 | 9.32 | 7.06 | 7.98 | 26.95 | 1.103 | 3.055 |
| 40 | 1.281 | 12.63 | 10.07 | 11.20 | 37.00 | 1.135 | 4.526 |
| 50 | 1.196 | 15.13 | 12.55 | 13.92 | 45.08 | 1.176 | 5.914 |
| 75 | 1.039 | 19.20 | 17.01 | 19.27 | 59.68 | 1.309 | 9.032 |
| 100 | 0.942 | 21.55 | 19.97 | 23.28 | 69.55 | 1.471 | 11.627 |
| 125 | 0.878 | 23.00 | 22.06 | 26.29 | 76.54 | 1.654 | 13.762 |
| 150 | 0.831 | 23.95 | 23.58 | 28.54 | 81.57 | 1.852 | 15.529 |
| 200 | 0.766 | 25.03 | 25.54 | 31.49 | 88.00 | 2.278 | 18.223 |
| 250 | 0.726 | 25.59 | 26.68 | 33.22 | 91.68 | 2.728 | 20.096 |
| 300 | 0.701 | 25.92 | 27.39 | 34.29 | 93.94 | 3.192 | 21.415 |
| 350 | 0.683 | 26.11 | 27.85 | 34.99 | 95.40 | 3.666 | 22.368 |
| 400 | 0.671 | 26.25 | 28.17 | 35.46 | 96.40 | 4.145 | 23.077 |
| 450 | 0.663 | 26.34 | 28.40 | 35.80 | 97.10 | 4.629 | 23.622 |
| 500 | 0.656 | 26.41 | 28.56 | 36.05 | 97.62 | 5.116 | 24.053 |

Under 30 K the mesh is too coarse for the few modes that count. By 600 K the strain from warming has passed 1.7% in the mean or 3% in one direction, and a theory of first order gives no value.

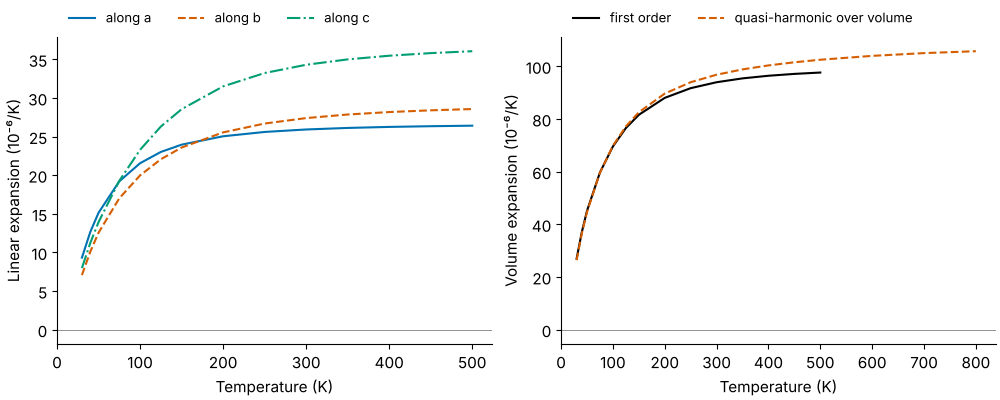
The coefficients of thermal expansion of S18, along the conventional cell's axes to first order (left) and of its volume (right). The first-order curves end before the strain from warming passes 1.7% in the mean or 3% in one direction. The quasi-harmonic curve ends where its least free energy leaves the volumes in the fit, or at 1,000 K.

#### The quasi-harmonic approximation over volume

At each of these volumes the cell's shape and the atoms were relaxed in the static potential, and the phonons were calculated again. Energies are in meV per atom, the static one being measured from the static minimum.

| Change (%) | Volume (Å³/atom) | Static energy | Static pressure (GPa) | Lowest mode (THz) | Mean (THz) | Phonons' free energy at 0 K | 300 K | 600 K | 900 K | In the fit |
| --- | --- | --- | --- | --- | --- | --- | --- | --- | --- | --- |
| −3.5 | 15.000 | 1.11 | 0.694 | 0.54i | 8.172 | 50.69 | 7.07 | −104.70 | −254.62 | yes |
| −2.0 | 15.233 | 0.35 | 0.369 | 0.55i | 8.126 | 50.41 | 6.24 | −106.28 | −256.95 | yes |
| −1.0 | 15.388 | 0.08 | 0.176 | 0.54i | 8.096 | 50.23 | 5.70 | −107.30 | −258.48 | yes |
| 0.0 | 15.544 | 0.00 | 0.000 | 0.54i | 8.068 | 50.05 | 5.19 | −108.27 | −259.91 | yes |
| 1.0 | 15.699 | 0.08 | −0.158 | 0.55i | 8.040 | 49.88 | 4.67 | −109.27 | −261.39 | yes |
| 2.0 | 15.855 | 0.30 | −0.306 | 0.54i | 8.012 | 49.71 | 4.17 | −110.22 | −262.81 | yes |
| 3.5 | 16.088 | 0.91 | −0.521 | 0.54i | 7.971 | 49.45 | 3.44 | −111.61 | −264.87 | yes |
| 5.0 | 16.321 | 1.82 | −0.730 | 0.55i | 7.930 | 49.20 | 2.70 | −113.02 | −266.97 | yes |
| 7.0 | 16.632 | 3.49 | −0.986 | 0.55i | 7.877 | 48.87 | 1.73 | −114.87 | −269.70 | yes |
| 9.5 | 17.021 | 6.23 | −1.273 | 0.58i | 7.813 | 48.47 | 0.57 | −117.08 | −272.98 | yes |

Modes that are imaginary or under 0.1 THz are left out of the sums, and take their entropy with them. So the fit uses the longest run of volumes round the static one in which a real lowest mode keeps a third of its frequency, the share that is left out changes by under 0.05%, the cell relaxed, and the results lie on smooth curves.

The static energy is fitted by a third-order Birch–Murnaghan curve, which gives the calculated pressures within 0.04 GPa, and the phonons' free energy by a parabola, which misses it at 300 K by at most 0.019 meV per atom. Their sum F is least at the equilibrium volume. There B = V·∂²F/∂V², α = (∂s/∂V)/B with s the entropy, and Cp = Cv + T·V·B·α².

| T (K) | Volume (Å³/atom) | B (GPa) | α volume (10⁻⁶/K) | The same to first order | Cp (J/(K mol of atoms)) |
| --- | --- | --- | --- | --- | --- |
| 0 | 15.7263 | 16.3 | 0.0 | 0.0 | 0.000 |
| 50 | 15.7425 | 16.3 | 44.7 | 45.1 | 5.982 |
| 75 | 15.7632 | 16.2 | 59.6 | 59.7 | 9.104 |
| 100 | 15.7890 | 16.1 | 69.8 | 69.6 | 11.701 |
| 125 | 15.8178 | 16.1 | 77.1 | 76.5 | 13.834 |
| 150 | 15.8496 | 16.0 | 82.5 | 81.6 | 15.597 |
| 200 | 15.9183 | 15.8 | 89.6 | 88.0 | 18.280 |
| 250 | 15.9916 | 15.6 | 93.9 | 91.7 | 20.142 |
| 300 | 16.0683 | 15.4 | 96.8 | 93.9 | 21.451 |
| 350 | 16.1471 | 15.3 | 98.8 | 95.4 | 22.396 |
| 400 | 16.2275 | 15.1 | 100.3 | 96.4 | 23.098 |
| 450 | 16.3098 | 14.9 | 101.5 | 97.1 | 23.636 |
| 500 | 16.3932 | 14.7 | 102.5 | 97.6 | 24.061 |
| 600 | 16.5634 | 14.4 | 103.9 | none | 24.694 |
| 700 | 16.7372 | 14.0 | 105.0 | none | 25.152 |
| 800 | 16.9145 | 13.7 | 105.7 | none | 25.507 |

By 900 K the least free energy has left the volumes in the fit, and no value is given.

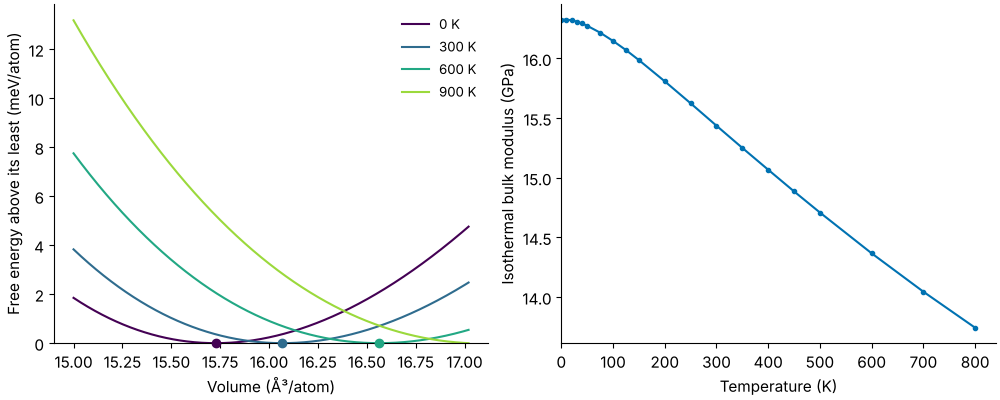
The fitted quasi-harmonic free energy of S18 against volume, each curve measured from its own lowest value, with a dot on each minimum that lies inside the range (left). The bulk modulus is the curvature at the minimum (right).

#### Error bars

The first-order calculation was repeated with a supercell of 1176 atoms, a mesh of 10×6×2 and strains of ±1.0%. Its lowest mode is 0.59i THz. At 300 K the two runs give the following.

| Run | α along a (10⁻⁶/K) | along b | along c | α volume | γ = αBV/Cv | Static B (GPa) | Cp (J/(K mol of atoms)) | Entropy (J/(K mol of atoms)) |
| --- | --- | --- | --- | --- | --- | --- | --- | --- |
| Main | 25.92 | 27.39 | 34.29 | 93.94 | 0.70 | 16.71 | 21.41 | 27.93 |
| Repeated | 27.54 | 25.91 | 33.47 | 93.69 | 0.70 | 16.74 | 21.41 | 27.95 |

The fit over volume was repeated without an outer volume.

| Fit | B (GPa) | α volume (10⁻⁶/K) |
| --- | --- | --- |
| All volumes | 15.44 | 96.79 |
| Without the smallest | 15.25 | 97.71 |
| Without the largest | 15.30 | 97.40 |

| Value | Source | Arithmetic | Change |
| --- | --- | --- | --- |
| Volume expansion, first order (10⁻⁶/K) | supercell, mesh and strain | 93.69 − 93.94 | −0.25 |
| Volume expansion, first order (10⁻⁶/K) | the two theories | 96.79 − 93.94 | 2.85 |
| Volume expansion, quasi-harmonic over volume (10⁻⁶/K) | the two theories | 93.94 − 96.79 | −2.85 |
| Volume expansion, quasi-harmonic over volume (10⁻⁶/K) | the fit's range | 97.71 − 96.79 | 0.92 |
| Grüneisen parameter, αBV/Cv | supercell, mesh and strain | 0.70 − 0.70 | 0.00 |
| Grüneisen parameter, αBV/Cv | the two theories | 2.85 × 0.0075, which is BV/Cv in 10⁶ K | 0.02 |
| Cp (J/(K mol of atoms)) | supercell, mesh and strain | 21.41 − 21.41 | 0.00 |
| Cp (J/(K mol of atoms)) | the expansion's bar | 2 × 2.86/93.94 × 0.44, which is Cp − Cv | 0.03 |
| Vibrational entropy (J/(K mol of atoms)) | supercell, mesh and strain | 27.95 − 27.93 | 0.02 |
| Static bulk modulus (GPa) | supercell, mesh and strain | 16.74 − 16.71 | 0.03 |
| Bulk modulus, quasi-harmonic over volume (GPa) | the fit's range | 15.25 − 15.44 | −0.19 |

A value's bar is the root of the sum of the squares of its changes, and at least one in the last place that is printed.

### The polymorph's values

| At 300 K | Value | Error bar | The bar covers |
| --- | --- | --- | --- |
| Volume expansion, first order (10⁻⁶/K) | 93.9 | ±2.9 | supercell, mesh and strain; the two theories |
| Volume expansion, quasi-harmonic over volume (10⁻⁶/K) | 96.8 | ±3.0 | the two theories; the fit's range |
| Grüneisen parameter, αBV/Cv | 0.70 | ±0.02 | supercell, mesh and strain; the two theories |
| Cp (J/(K mol of atoms)) | 21.41 | ±0.03 | supercell, mesh and strain; the expansion's bar |
| Vibrational entropy (J/(K mol of atoms)) | 27.93 | ±0.02 | supercell, mesh and strain |
| Static bulk modulus (GPa) | 16.7 | ±0.1 | supercell, mesh and strain |
| Bulk modulus, quasi-harmonic over volume (GPa) | 15.4 | ±0.2 | the fit's range |
| Cp (J/(g K)) | 0.523 | ±0.001 | supercell, mesh and strain; the expansion's bar |
| Debye temperature of the hot limit, from the mean square frequency (K) | 606 | not calculated | nothing |

The linear expansion of S18 at 300 K, to first order and in 10⁻⁶/K, is:

| Run | Along a | Along b | Along c | Least principal value | Middle | Greatest |
| --- | --- | --- | --- | --- | --- | --- |
| Main | 25.9 | 27.4 | 34.3 | 17.5 | 20.5 | 55.9 |
| Repeated with other settings | 27.5 | 25.9 | 33.5 | 14.7 | 22.0 | 57.0 |

As a test, six supercells were drawn from the harmonic phonons' own distribution of displacements, with zero-point motion. This is the rms force that the harmonic constants miss in them, as a share of the whole, at the first of 100, 300 and 600 K where it passes 40%. The test's supercell is smaller than the phonons', and has harmonic constants of its own. A large share need not shift an element's mean frequency much.

| T (K) | All atoms of S18 | F | Ga | Sb |
| --- | --- | --- | --- | --- |
| 300 | 38% | 37% | 30% | 43% |
| 600 | 48% | 47% | 38% | 54% |

No bar covers anharmonicity beyond the quasi-harmonic level or the functional's error. With the force constants interpolated between the supercell's own wave vectors, S18 has imaginary modes down to 0.55i THz, which are left out of any sum that meets them. At q = (0, 0, 1/2) in the conventional cell's reciprocal axes, interpolation gives 0.55i THz, and a supercell that holds that wave vector gives 0.23 THz. So that mode is an artefact of the interpolation. False softness tends to overstate the atoms' thermal motion, and makes other values that hang on the lowest modes less sure. In S18 48% of the rms force at 600 K isn't harmonic, so its values at that temperature and above are rough. For Sb in S18 43% of the rms force isn't harmonic at 300 K, so that element's motion is rough from there. No separate long-range electric term is added to the phonons, so the splitting of longitudinal from transverse optical modes is missing at Γ and rough near it. Values above room temperature assume that the phase survives.

## Thermal conductivity of the lattice of polymorph S18

The phonons here are calculated in the learned interatomic potential that was used for the structure search.

Phonons carry heat in two ways. Each mode travels as a particle until it is scattered, which gives κ = Σ c·v·v·τ/V from its heat capacity c, group velocity v and lifetime τ. Where branches lie closer together than their widths, heat also passes between them like a wave. That second part, the coherence, comes from the terms of the Green–Kubo formula that join two different branches at one wave vector, each weighted by a Lorentzian of their difference in frequency with the sum of their widths. It is negligible in simple crystals, but its share grows with temperature, and it can dominate in large or soft cells. Both need the modes' widths, and so the cubic part of the energy.

### Polymorph S18

The structure (56 atoms in the primitive cell) is at rest in the potential, and its harmonic constants come from a supercell of 2408 atoms.

#### How anharmonic it is

Six supercells were drawn at each temperature from the harmonic phonons' own distribution of displacements, with zero-point motion and without modes under 0.3 THz. The measure is the rms of the force that the harmonic constants miss, over the rms of the whole force. The test's supercell is smaller than the phonons', and has harmonic constants of its own. Perturbation theory is taken here to be rough where that passes 0.4.

| T (K) | All atoms | F | Ga | Sb |
| --- | --- | --- | --- | --- |
| 100 | 0.226 | 0.221 | 0.241 | 0.227 |
| 300 | 0.380 | 0.366 | 0.298 | 0.429 |
| 600 | 0.482 | 0.474 | 0.382 | 0.538 |

#### Third-order force constants

Each atom of the primitive cell was moved by ±0.03 Å along each axis, together with each atom within 5.56 Å of it, in a supercell of 224 atoms. That took 97,920 supercells. From the force F on a third atom, Φ = −[F(+,+) − F(+,−) − F(−,+) + F(−,−)]/(4h²), where h is the step. The constants were kept for the 67,940 ordered sets of three atoms, the first in the primitive cell, that all lie within that range of one another. They should not depend on the order of the three, and averaging over the orders changed them by 0.47%. They should also sum to zero over any one atom, since moving the whole crystal costs nothing. The cut-off breaks that rule slightly, and restoring it changed them by 0.80%.

#### Widths

A mode decays into two others, or merges with one, at a rate given by the golden rule, and its width is that rate over 2π. The sum runs over a mesh of 120 wave vectors, of which 61 are distinct, with tetrahedra for the conservation of energy. Natural isotopes add a width that doesn't depend on temperature. Widths here are full widths in THz, and a lifetime is τ = 1/(2π × width). These are the optical modes at Γ. The rule fails for a mode that is wider than its frequency, and overstates the isotopes' width in a flat branch. No separate long-range electric term is added to the phonons, so the splitting of longitudinal from transverse optical modes is missing at Γ and rough near it.

| Mode | THz | Width at 100 K | 300 K | 600 K | From isotopes | Lifetime at 300 K (ps) |
| --- | --- | --- | --- | --- | --- | --- |
| 4 | 0.58 | 0.0148 | 0.0478 | 0.0964 | 0.0000 | 3.33 |
| 5 | 0.61 | 0.0166 | 0.0539 | 0.1089 | 0.0000 | 2.95 |
| 6 | 0.82 | 0.0201 | 0.0662 | 0.1339 | 0.0000 | 2.41 |
| 7 | 0.83 | 0.0297 | 0.0964 | 0.1948 | 0.0000 | 1.65 |
| 8 | 1.04 | 0.0393 | 0.1285 | 0.2597 | 0.0000 | 1.24 |
| 9 | 1.12 | 0.0297 | 0.0976 | 0.1976 | 0.0000 | 1.63 |
| 10 | 1.23 | 0.0324 | 0.1066 | 0.2157 | 0.0000 | 1.49 |
| 11 | 1.28 | 0.0300 | 0.0998 | 0.2020 | 0.0000 | 1.59 |
| 12 | 1.32 | 0.0414 | 0.1378 | 0.2793 | 0.0000 | 1.15 |
| 13 | 1.48 | 0.0414 | 0.1388 | 0.2815 | 0.0000 | 1.15 |
| 14 | 1.55 | 0.0411 | 0.1366 | 0.2771 | 0.0001 | 1.16 |
| 15 | 1.62 | 0.0353 | 0.1200 | 0.2440 | 0.0001 | 1.33 |
| 16 | 1.67 | 0.0313 | 0.1065 | 0.2169 | 0.0001 | 1.49 |
| 17 | 1.70 | 0.0311 | 0.1066 | 0.2171 | 0.0001 | 1.49 |
| 18 | 1.77 | 0.0346 | 0.1160 | 0.2356 | 0.0001 | 1.37 |
| 19 | 1.84 | 0.0393 | 0.1323 | 0.2690 | 0.0001 | 1.20 |
| 20 | 1.88 | 0.0409 | 0.1390 | 0.2832 | 0.0001 | 1.14 |
| 21 | 1.93 | 0.0450 | 0.1499 | 0.3043 | 0.0001 | 1.06 |
| 22 | 1.96 | 0.0444 | 0.1463 | 0.2964 | 0.0001 | 1.09 |
| 23 | 2.02 | 0.0626 | 0.2040 | 0.4126 | 0.0001 | 0.780 |
| 24 | 2.14 | 0.0416 | 0.1388 | 0.2818 | 0.0001 | 1.15 |
| 25 | 2.21 | 0.0508 | 0.1642 | 0.3317 | 0.0000 | 0.969 |
| 26 | 2.24 | 0.0491 | 0.1611 | 0.3264 | 0.0001 | 0.987 |
| 27 | 2.27 | 0.0541 | 0.1757 | 0.3555 | 0.0001 | 0.905 |
| 28 | 2.31 | 0.0602 | 0.1933 | 0.3904 | 0.0001 | 0.823 |
| 29 | 2.35 | 0.0529 | 0.1746 | 0.3550 | 0.0001 | 0.911 |
| 30 | 2.40 | 0.0679 | 0.2198 | 0.4446 | 0.0001 | 0.724 |
| 31 | 2.46 | 0.0544 | 0.1802 | 0.3655 | 0.0001 | 0.883 |
| 32 | 2.55 | 0.0701 | 0.2269 | 0.4592 | 0.0001 | 0.701 |
| 33 | 2.68 | 0.0916 | 0.2952 | 0.5969 | 0.0001 | 0.539 |
| 34 | 2.75 | 0.0664 | 0.2176 | 0.4410 | 0.0002 | 0.731 |
| 35 | 2.80 | 0.1238 | 0.4026 | 0.8149 | 0.0001 | 0.395 |
| 36 | 2.85 | 0.1063 | 0.3488 | 0.7067 | 0.0000 | 0.456 |
| 37 | 2.99 | 0.0903 | 0.2888 | 0.5831 | 0.0000 | 0.551 |
| 38 | 3.06 | 0.0897 | 0.2889 | 0.5847 | 0.0001 | 0.551 |
| 39 | 3.13 | 0.0983 | 0.3141 | 0.6345 | 0.0000 | 0.507 |
| 40 | 3.19 | 0.0860 | 0.2776 | 0.5616 | 0.0000 | 0.573 |
| 41 | 3.25 | 0.0992 | 0.3351 | 0.6820 | 0.0001 | 0.475 |
| 42 | 3.35 | 0.0940 | 0.3090 | 0.6274 | 0.0001 | 0.515 |
| 43 | 3.41 | 0.0887 | 0.2904 | 0.5891 | 0.0000 | 0.548 |
| 44 | 3.48 | 0.1127 | 0.3673 | 0.7454 | 0.0001 | 0.433 |
| 45 | 3.55 | 0.1118 | 0.3526 | 0.7116 | 0.0000 | 0.451 |
| 46 | 3.64 | 0.1043 | 0.3405 | 0.6911 | 0.0001 | 0.467 |
| 47 | 3.69 | 0.1291 | 0.4063 | 0.8201 | 0.0000 | 0.392 |
| 48 | 3.80 | 0.1042 | 0.3382 | 0.6861 | 0.0001 | 0.470 |
| 49 | 3.87 | 0.1174 | 0.3691 | 0.7451 | 0.0001 | 0.431 |
| 50 | 3.91 | 0.1323 | 0.4111 | 0.8285 | 0.0001 | 0.387 |
| 51 | 4.03 | 0.1308 | 0.4290 | 0.8733 | 0.0001 | 0.371 |
| 52 | 4.09 | 0.1063 | 0.3440 | 0.6973 | 0.0001 | 0.463 |
| 53 | 4.26 | 0.1097 | 0.3607 | 0.7342 | 0.0000 | 0.441 |
| 54 | 4.33 | 0.1030 | 0.3435 | 0.7011 | 0.0001 | 0.463 |
| 55 | 4.37 | 0.1706 | 0.5369 | 1.0865 | 0.0001 | 0.296 |
| 56 | 4.45 | 0.1072 | 0.3485 | 0.7084 | 0.0001 | 0.457 |
| 57 | 4.50 | 0.1097 | 0.3528 | 0.7161 | 0.0000 | 0.451 |
| 58 | 4.60 | 0.1127 | 0.3688 | 0.7506 | 0.0001 | 0.431 |
| 59 | 4.68 | 0.1053 | 0.3499 | 0.7144 | 0.0002 | 0.454 |
| 60 | 4.82 | 0.1063 | 0.3569 | 0.7303 | 0.0001 | 0.446 |
| 61 | 5.00 | 0.1156 | 0.3831 | 0.7833 | 0.0001 | 0.415 |
| 62 | 5.15 | 0.1067 | 0.3514 | 0.7166 | 0.0001 | 0.453 |
| 63 | 5.25 | 0.1079 | 0.3530 | 0.7198 | 0.0002 | 0.451 |
| 64 | 5.34 | 0.1037 | 0.3542 | 0.7270 | 0.0002 | 0.449 |
| 65 | 5.39 | 0.1031 | 0.3726 | 0.7722 | 0.0002 | 0.427 |
| 66 | 5.51 | 0.1144 | 0.3935 | 0.8113 | 0.0001 | 0.404 |
| 67 | 5.58 | 0.0833 | 0.2815 | 0.5773 | 0.0001 | 0.565 |
| 68 | 5.64 | 0.0969 | 0.3261 | 0.6680 | 0.0003 | 0.488 |
| 69 | 5.73 | 0.1045 | 0.3490 | 0.7134 | 0.0001 | 0.456 |
| 70 | 5.77 | 0.1097 | 0.3613 | 0.7368 | 0.0001 | 0.440 |
| 71 | 5.85 | 0.1140 | 0.3597 | 0.7289 | 0.0000 | 0.442 |
| 72 | 5.94 | 0.0865 | 0.3022 | 0.6229 | 0.0001 | 0.527 |
| 73 | 5.97 | 0.0904 | 0.3023 | 0.6206 | 0.0001 | 0.526 |
| 74 | 6.06 | 0.0825 | 0.2839 | 0.5838 | 0.0001 | 0.560 |
| 75 | 6.17 | 0.0724 | 0.2553 | 0.5292 | 0.0003 | 0.623 |
| 76 | 6.21 | 0.0768 | 0.2616 | 0.5387 | 0.0007 | 0.607 |
| 77 | 6.27 | 0.0832 | 0.2763 | 0.5666 | 0.0004 | 0.575 |
| 78 | 6.37 | 0.0984 | 0.3321 | 0.6809 | 0.0003 | 0.479 |
| 79 | 6.47 | 0.1034 | 0.3324 | 0.6761 | 0.0001 | 0.479 |
| 80 | 6.54 | 0.0865 | 0.2788 | 0.5683 | 0.0002 | 0.570 |
| 81 | 6.58 | 0.0754 | 0.2487 | 0.5096 | 0.0002 | 0.640 |
| 82 | 6.69 | 0.0911 | 0.2838 | 0.5759 | 0.0001 | 0.561 |
| 83 | 6.80 | 0.0769 | 0.2530 | 0.5189 | 0.0002 | 0.629 |
| 84 | 6.89 | 0.0825 | 0.2783 | 0.5728 | 0.0001 | 0.572 |
| 85 | 6.92 | 0.1156 | 0.3694 | 0.7531 | 0.0001 | 0.431 |
| 86 | 6.99 | 0.1015 | 0.3354 | 0.6875 | 0.0001 | 0.474 |
| 87 | 7.02 | 0.0982 | 0.3046 | 0.6178 | 0.0003 | 0.522 |
| 88 | 7.04 | 0.0853 | 0.2701 | 0.5492 | 0.0001 | 0.589 |
| 89 | 7.12 | 0.0834 | 0.2627 | 0.5355 | 0.0001 | 0.606 |
| 90 | 7.19 | 0.0978 | 0.3027 | 0.6147 | 0.0002 | 0.525 |
| 91 | 7.32 | 0.1236 | 0.3810 | 0.7731 | 0.0001 | 0.418 |
| 92 | 7.39 | 0.0729 | 0.2270 | 0.4617 | 0.0002 | 0.701 |
| 93 | 7.45 | 0.0812 | 0.2520 | 0.5127 | 0.0004 | 0.631 |
| 94 | 7.57 | 0.1197 | 0.3620 | 0.7366 | 0.0012 | 0.438 |
| 95 | 7.59 | 0.0872 | 0.2672 | 0.5420 | 0.0002 | 0.595 |
| 96 | 7.66 | 0.1196 | 0.3568 | 0.7198 | 0.0003 | 0.446 |
| 97 | 7.71 | 0.0734 | 0.2304 | 0.4703 | 0.0002 | 0.690 |
| 98 | 7.75 | 0.0946 | 0.2882 | 0.5847 | 0.0006 | 0.551 |
| 99 | 7.86 | 0.0913 | 0.2816 | 0.5714 | 0.0006 | 0.564 |
| 100 | 7.91 | 0.1211 | 0.3679 | 0.7470 | 0.0002 | 0.432 |
| 101 | 8.10 | 0.0820 | 0.2491 | 0.5051 | 0.0007 | 0.637 |
| 102 | 8.19 | 0.0764 | 0.2339 | 0.4748 | 0.0013 | 0.677 |
| 103 | 8.23 | 0.1288 | 0.3832 | 0.7730 | 0.0005 | 0.415 |
| 104 | 8.30 | 0.1049 | 0.3274 | 0.6665 | 0.0003 | 0.486 |
| 105 | 8.33 | 0.1129 | 0.3371 | 0.6821 | 0.0006 | 0.471 |
| 106 | 8.37 | 0.1158 | 0.3464 | 0.7000 | 0.0002 | 0.459 |
| 107 | 8.43 | 0.1206 | 0.3669 | 0.7452 | 0.0010 | 0.433 |
| 108 | 8.60 | 0.1290 | 0.3775 | 0.7615 | 0.0004 | 0.421 |
| 109 | 8.84 | 0.1675 | 0.4824 | 0.9704 | 0.0002 | 0.330 |
| 110 | 8.88 | 0.1867 | 0.5243 | 1.0485 | 0.0005 | 0.303 |
| 111 | 8.92 | 0.1370 | 0.4163 | 0.8462 | 0.0007 | 0.382 |
| 112 | 8.97 | 0.1537 | 0.4705 | 0.9574 | 0.0004 | 0.338 |
| 113 | 9.18 | 0.2014 | 0.5995 | 1.2118 | 0.0007 | 0.265 |
| 114 | 9.29 | 0.1718 | 0.5018 | 1.0125 | 0.0004 | 0.317 |
| 115 | 9.52 | 0.1489 | 0.4479 | 0.9122 | 0.0010 | 0.355 |
| 116 | 9.74 | 0.1753 | 0.5182 | 1.0506 | 0.0002 | 0.307 |
| 117 | 9.87 | 0.2122 | 0.5922 | 1.1877 | 0.0012 | 0.268 |
| 118 | 9.98 | 0.2131 | 0.6073 | 1.2216 | 0.0006 | 0.262 |
| 119 | 10.26 | 0.2872 | 0.8127 | 1.6386 | 0.0001 | 0.196 |
| 120 | 10.40 | 0.1619 | 0.4457 | 0.8949 | 0.0001 | 0.357 |
| 121 | 10.57 | 0.1784 | 0.4960 | 0.9971 | 0.0011 | 0.320 |
| 122 | 10.74 | 0.2231 | 0.6066 | 1.2145 | 0.0004 | 0.262 |
| 123 | 10.92 | 0.2632 | 0.7021 | 1.4017 | 0.0015 | 0.226 |
| 124 | 11.01 | 0.2811 | 0.7382 | 1.4702 | 0.0010 | 0.215 |
| 125 | 11.62 | 0.2971 | 0.7672 | 1.5249 | 0.0000 | 0.207 |
| 126 | 11.75 | 0.2805 | 0.7548 | 1.5105 | 0.0000 | 0.211 |
| 127 | 11.97 | 0.2024 | 0.5789 | 1.1730 | 0.0000 | 0.275 |
| 128 | 12.12 | 0.2838 | 0.7161 | 1.4177 | 0.0000 | 0.222 |
| 129 | 12.39 | 0.3131 | 0.7808 | 1.5421 | 0.0000 | 0.204 |
| 130 | 12.70 | 0.2165 | 0.5483 | 1.0848 | 0.0004 | 0.290 |
| 131 | 12.86 | 0.1911 | 0.4988 | 0.9923 | 0.0011 | 0.318 |
| 132 | 13.93 | 0.3091 | 0.7128 | 1.3870 | 0.0002 | 0.223 |
| 133 | 14.16 | 0.3578 | 0.7955 | 1.5366 | 0.0001 | 0.200 |
| 134 | 14.32 | 0.2791 | 0.6547 | 1.2751 | 0.0031 | 0.242 |
| 135 | 14.34 | 0.5286 | 1.0884 | 2.0706 | 0.0003 | 0.146 |
| 136 | 14.63 | 0.3030 | 0.7004 | 1.3604 | 0.0020 | 0.227 |
| 137 | 15.21 | 0.3340 | 0.7004 | 1.3361 | 0.0007 | 0.227 |
| 138 | 15.29 | 0.3453 | 0.7144 | 1.3587 | 0.0025 | 0.222 |
| 139 | 15.69 | 0.3287 | 0.6706 | 1.2702 | 0.0002 | 0.237 |
| 140 | 15.76 | 0.1298 | 0.3041 | 0.5927 | 0.0002 | 0.523 |
| 141 | 15.77 | 0.2264 | 0.4930 | 0.9489 | 0.0002 | 0.323 |
| 142 | 15.89 | 0.2261 | 0.4789 | 0.9143 | 0.0005 | 0.332 |
| 143 | 15.91 | 0.3000 | 0.6446 | 1.2374 | 0.0002 | 0.247 |
| 144 | 15.99 | 0.1381 | 0.3268 | 0.6350 | 0.0002 | 0.487 |
| 145 | 16.03 | 0.2310 | 0.4764 | 0.9023 | 0.0001 | 0.334 |
| 146 | 16.12 | 0.2129 | 0.4559 | 0.8716 | 0.0005 | 0.349 |
| 147 | 16.36 | 0.1110 | 0.2825 | 0.5569 | 0.0001 | 0.563 |
| 148 | 16.44 | 0.0872 | 0.2271 | 0.4492 | 0.0001 | 0.700 |
| 149 | 16.58 | 0.0708 | 0.1627 | 0.3157 | 0.0003 | 0.977 |
| 150 | 16.65 | 0.0717 | 0.1626 | 0.3144 | 0.0003 | 0.977 |
| 151 | 16.80 | 0.0727 | 0.1871 | 0.3689 | 0.0002 | 0.850 |
| 152 | 16.88 | 0.0743 | 0.1895 | 0.3728 | 0.0003 | 0.839 |
| 153 | 17.05 | 0.0785 | 0.2044 | 0.4036 | 0.0003 | 0.777 |
| 154 | 17.09 | 0.0905 | 0.2321 | 0.4571 | 0.0004 | 0.685 |
| 155 | 17.38 | 0.1194 | 0.2590 | 0.4950 | 0.0002 | 0.614 |
| 156 | 17.63 | 0.2537 | 0.5018 | 0.9419 | 0.0004 | 0.317 |
| 157 | 17.97 | 0.2385 | 0.4619 | 0.8614 | 0.0002 | 0.344 |
| 158 | 18.00 | 0.1157 | 0.2601 | 0.4986 | 0.0002 | 0.611 |
| 159 | 18.21 | 0.1159 | 0.2383 | 0.4490 | 0.0002 | 0.668 |
| 160 | 18.25 | 0.1595 | 0.3337 | 0.6312 | 0.0002 | 0.477 |
| 161 | 18.47 | 0.1446 | 0.2856 | 0.5335 | 0.0003 | 0.557 |
| 162 | 18.65 | 0.0859 | 0.1694 | 0.3162 | 0.0004 | 0.937 |
| 163 | 18.81 | 0.1035 | 0.2053 | 0.3833 | 0.0008 | 0.772 |
| 164 | 18.84 | 0.1117 | 0.2207 | 0.4118 | 0.0006 | 0.719 |
| 165 | 19.20 | 0.1116 | 0.2155 | 0.3997 | 0.0011 | 0.735 |
| 166 | 19.35 | 0.2792 | 0.5052 | 0.9247 | 0.0003 | 0.315 |
| 167 | 19.45 | 0.1923 | 0.3564 | 0.6554 | 0.0000 | 0.447 |
| 168 | 19.55 | 0.3256 | 0.5631 | 1.0200 | 0.0001 | 0.283 |

Over the whole mesh at 300 K, with the branches numbered by frequency and the means weighted by heat capacity:

| Branch | Mean THz | Heat capacity (kJ/(m³ K)) | Mean speed (km/s) | Mean width (THz) | Particle conductivity (mW/(m K)) |
| --- | --- | --- | --- | --- | --- |
| 1 | 0.66 | 12.8 | 1.611 | 0.1429 | 92.4 |
| 2 | 0.77 | 15.7 | 1.060 | 0.1011 | 34.1 |
| 3 | 0.90 | 15.7 | 0.837 | 0.1047 | 14.3 |
| 4 | 1.01 | 15.8 | 0.857 | 0.1059 | 11.9 |
| 5 | 1.09 | 15.8 | 0.725 | 0.1111 | 7.4 |
| 6 | 1.18 | 15.8 | 0.621 | 0.1261 | 3.8 |
| 7 | 1.25 | 15.8 | 0.645 | 0.1327 | 4.0 |
| 8 | 1.32 | 15.8 | 0.597 | 0.1364 | 3.3 |
| 9 | 1.39 | 15.8 | 0.508 | 0.1395 | 2.2 |
| 10 | 1.46 | 15.8 | 0.497 | 0.1442 | 2.0 |
| 11 | 1.52 | 15.8 | 0.518 | 0.1442 | 2.0 |
| 12 | 1.57 | 15.8 | 0.467 | 0.1399 | 1.8 |
| 13 | 1.64 | 15.8 | 0.479 | 0.1441 | 1.9 |
| 14 | 1.70 | 15.8 | 0.406 | 0.1427 | 1.3 |
| 15 | 1.75 | 15.8 | 0.379 | 0.1422 | 1.1 |
| 16 | 1.80 | 15.8 | 0.397 | 0.1463 | 1.1 |
| 17 | 1.85 | 15.7 | 0.403 | 0.1531 | 1.2 |
| 18 | 1.91 | 15.7 | 0.403 | 0.1536 | 1.1 |
| 19 | 1.95 | 15.7 | 0.407 | 0.1565 | 1.1 |
| 20 | 2.00 | 15.7 | 0.378 | 0.1604 | 0.9 |
| 21 | 2.05 | 15.7 | 0.396 | 0.1613 | 1.1 |
| 22 | 2.10 | 15.7 | 0.412 | 0.1661 | 1.1 |
| 23 | 2.17 | 15.7 | 0.436 | 0.1755 | 1.3 |
| 24 | 2.23 | 15.7 | 0.358 | 0.1830 | 0.8 |
| 25 | 2.30 | 15.7 | 0.406 | 0.1911 | 0.9 |
| 26 | 2.35 | 15.7 | 0.343 | 0.2011 | 0.6 |
| 27 | 2.41 | 15.7 | 0.346 | 0.2034 | 0.6 |
| 28 | 2.45 | 15.7 | 0.349 | 0.2130 | 0.6 |
| 29 | 2.50 | 15.7 | 0.301 | 0.2204 | 0.4 |
| 30 | 2.56 | 15.6 | 0.358 | 0.2249 | 0.6 |
| 31 | 2.60 | 15.6 | 0.346 | 0.2265 | 0.6 |
| 32 | 2.66 | 15.6 | 0.276 | 0.2380 | 0.3 |
| 33 | 2.71 | 15.6 | 0.303 | 0.2441 | 0.4 |
| 34 | 2.76 | 15.6 | 0.291 | 0.2466 | 0.4 |
| 35 | 2.82 | 15.6 | 0.323 | 0.2766 | 0.4 |
| 36 | 2.88 | 15.6 | 0.277 | 0.2632 | 0.3 |
| 37 | 2.93 | 15.6 | 0.316 | 0.2736 | 0.4 |
| 38 | 3.00 | 15.6 | 0.374 | 0.2789 | 0.5 |
| 39 | 3.07 | 15.5 | 0.421 | 0.2815 | 0.6 |
| 40 | 3.14 | 15.5 | 0.402 | 0.2823 | 0.6 |
| 41 | 3.21 | 15.5 | 0.388 | 0.2911 | 0.5 |
| 42 | 3.28 | 15.5 | 0.375 | 0.2853 | 0.5 |
| 43 | 3.35 | 15.5 | 0.369 | 0.2953 | 0.5 |
| 44 | 3.42 | 15.5 | 0.358 | 0.3164 | 0.4 |
| 45 | 3.49 | 15.5 | 0.422 | 0.3215 | 0.6 |
| 46 | 3.58 | 15.4 | 0.439 | 0.3569 | 0.5 |
| 47 | 3.65 | 15.4 | 0.399 | 0.3747 | 0.4 |
| 48 | 3.75 | 15.4 | 0.424 | 0.3658 | 0.5 |
| 49 | 3.82 | 15.4 | 0.343 | 0.3528 | 0.3 |
| 50 | 3.90 | 15.4 | 0.350 | 0.3479 | 0.4 |
| 51 | 3.99 | 15.3 | 0.405 | 0.3488 | 0.5 |
| 52 | 4.07 | 15.3 | 0.482 | 0.3524 | 0.7 |
| 53 | 4.18 | 15.3 | 0.445 | 0.3846 | 0.5 |
| 54 | 4.30 | 15.3 | 0.496 | 0.3762 | 0.7 |
| 55 | 4.42 | 15.2 | 0.472 | 0.3778 | 0.7 |
| 56 | 4.51 | 15.2 | 0.465 | 0.3846 | 0.7 |
| 57 | 4.62 | 15.2 | 0.384 | 0.3604 | 0.4 |
| 58 | 4.71 | 15.1 | 0.385 | 0.3442 | 0.5 |
| 59 | 4.77 | 15.1 | 0.360 | 0.3420 | 0.4 |
| 60 | 4.88 | 15.1 | 0.419 | 0.3284 | 0.5 |
| 61 | 4.97 | 15.0 | 0.414 | 0.3362 | 0.5 |
| 62 | 5.08 | 15.0 | 0.425 | 0.3331 | 0.5 |
| 63 | 5.20 | 15.0 | 0.327 | 0.3310 | 0.3 |
| 64 | 5.28 | 15.0 | 0.329 | 0.3184 | 0.3 |
| 65 | 5.34 | 14.9 | 0.369 | 0.3242 | 0.4 |
| 66 | 5.44 | 14.9 | 0.320 | 0.3307 | 0.3 |
| 67 | 5.51 | 14.9 | 0.336 | 0.3280 | 0.3 |
| 68 | 5.58 | 14.8 | 0.307 | 0.3275 | 0.3 |
| 69 | 5.66 | 14.8 | 0.310 | 0.3357 | 0.3 |
| 70 | 5.74 | 14.8 | 0.364 | 0.3454 | 0.4 |
| 71 | 5.81 | 14.8 | 0.348 | 0.3481 | 0.3 |
| 72 | 5.88 | 14.7 | 0.374 | 0.3307 | 0.4 |
| 73 | 5.95 | 14.7 | 0.313 | 0.3273 | 0.3 |
| 74 | 6.02 | 14.7 | 0.263 | 0.3174 | 0.2 |
| 75 | 6.08 | 14.7 | 0.301 | 0.3158 | 0.3 |
| 76 | 6.15 | 14.6 | 0.320 | 0.3213 | 0.3 |
| 77 | 6.22 | 14.6 | 0.360 | 0.3317 | 0.4 |
| 78 | 6.30 | 14.6 | 0.361 | 0.3298 | 0.4 |
| 79 | 6.38 | 14.6 | 0.368 | 0.3208 | 0.4 |
| 80 | 6.47 | 14.5 | 0.404 | 0.3243 | 0.4 |
| 81 | 6.54 | 14.5 | 0.386 | 0.3058 | 0.5 |
| 82 | 6.62 | 14.5 | 0.321 | 0.3033 | 0.3 |
| 83 | 6.69 | 14.4 | 0.396 | 0.3059 | 0.5 |
| 84 | 6.77 | 14.4 | 0.364 | 0.3116 | 0.4 |
| 85 | 6.84 | 14.4 | 0.341 | 0.3030 | 0.4 |
| 86 | 6.92 | 14.3 | 0.283 | 0.3056 | 0.2 |
| 87 | 6.98 | 14.3 | 0.295 | 0.3032 | 0.3 |
| 88 | 7.05 | 14.3 | 0.280 | 0.3003 | 0.2 |
| 89 | 7.13 | 14.2 | 0.241 | 0.3016 | 0.2 |
| 90 | 7.22 | 14.2 | 0.339 | 0.3026 | 0.4 |
| 91 | 7.30 | 14.2 | 0.320 | 0.2983 | 0.3 |
| 92 | 7.38 | 14.1 | 0.277 | 0.2865 | 0.3 |
| 93 | 7.45 | 14.1 | 0.293 | 0.2958 | 0.3 |
| 94 | 7.53 | 14.1 | 0.257 | 0.2974 | 0.2 |
| 95 | 7.58 | 14.1 | 0.260 | 0.3048 | 0.2 |
| 96 | 7.65 | 14.0 | 0.277 | 0.3005 | 0.2 |
| 97 | 7.71 | 14.0 | 0.216 | 0.2915 | 0.2 |
| 98 | 7.79 | 14.0 | 0.303 | 0.2968 | 0.3 |
| 99 | 7.88 | 13.9 | 0.307 | 0.3035 | 0.3 |
| 100 | 7.96 | 13.9 | 0.331 | 0.3045 | 0.3 |
| 101 | 8.07 | 13.8 | 0.253 | 0.3296 | 0.2 |
| 102 | 8.14 | 13.8 | 0.212 | 0.3226 | 0.1 |
| 103 | 8.19 | 13.8 | 0.197 | 0.3302 | 0.1 |
| 104 | 8.25 | 13.7 | 0.227 | 0.3371 | 0.1 |
| 105 | 8.33 | 13.7 | 0.260 | 0.3550 | 0.2 |
| 106 | 8.45 | 13.7 | 0.299 | 0.3655 | 0.2 |
| 107 | 8.51 | 13.6 | 0.257 | 0.3429 | 0.2 |
| 108 | 8.61 | 13.6 | 0.344 | 0.3563 | 0.3 |
| 109 | 8.73 | 13.5 | 0.323 | 0.4191 | 0.2 |
| 110 | 8.84 | 13.5 | 0.348 | 0.4525 | 0.3 |
| 111 | 8.92 | 13.4 | 0.212 | 0.5082 | 0.1 |
| 112 | 9.00 | 13.4 | 0.358 | 0.5135 | 0.2 |
| 113 | 9.13 | 13.3 | 0.445 | 0.5268 | 0.4 |
| 114 | 9.25 | 13.3 | 0.403 | 0.5358 | 0.3 |
| 115 | 9.40 | 13.2 | 0.531 | 0.4736 | 0.5 |
| 116 | 9.52 | 13.1 | 0.510 | 0.4954 | 0.5 |
| 117 | 9.89 | 12.9 | 0.336 | 0.5652 | 0.2 |
| 118 | 10.04 | 12.9 | 0.427 | 0.5835 | 0.3 |
| 119 | 10.35 | 12.7 | 0.466 | 0.8633 | 0.2 |
| 120 | 10.53 | 12.6 | 0.639 | 0.7089 | 0.5 |
| 121 | 10.70 | 12.5 | 0.550 | 0.7199 | 0.4 |
| 122 | 10.84 | 12.4 | 0.479 | 0.6481 | 0.3 |
| 123 | 10.95 | 12.4 | 0.463 | 0.6538 | 0.3 |
| 124 | 11.13 | 12.3 | 0.768 | 0.7254 | 0.7 |
| 125 | 11.37 | 12.1 | 0.808 | 0.7417 | 0.7 |
| 126 | 11.68 | 11.9 | 0.742 | 0.6876 | 0.7 |
| 127 | 11.98 | 11.8 | 0.904 | 0.7326 | 0.8 |
| 128 | 12.28 | 11.6 | 0.611 | 0.6923 | 0.4 |
| 129 | 12.51 | 11.5 | 0.789 | 0.6077 | 0.9 |
| 130 | 12.68 | 11.4 | 0.676 | 0.5779 | 0.6 |
| 131 | 12.85 | 11.3 | 0.726 | 0.6193 | 1.0 |
| 132 | 13.04 | 11.2 | 0.797 | 0.6165 | 1.0 |
| 133 | 13.69 | 10.8 | 1.524 | 0.6276 | 2.5 |
| 134 | 13.87 | 10.7 | 1.459 | 0.6159 | 2.3 |
| 135 | 14.38 | 10.4 | 0.457 | 0.6360 | 0.2 |
| 136 | 14.65 | 10.2 | 0.425 | 0.6847 | 0.2 |
| 137 | 14.88 | 10.1 | 0.648 | 0.6469 | 0.4 |
| 138 | 15.06 | 10.0 | 0.599 | 0.6829 | 0.3 |
| 139 | 15.36 | 9.8 | 0.557 | 0.6399 | 0.3 |
| 140 | 15.45 | 9.8 | 0.487 | 0.6778 | 0.3 |
| 141 | 15.76 | 9.6 | 0.620 | 0.4640 | 0.6 |
| 142 | 15.82 | 9.5 | 0.513 | 0.4689 | 0.4 |
| 143 | 16.07 | 9.4 | 0.325 | 0.4963 | 0.2 |
| 144 | 16.16 | 9.3 | 0.580 | 0.4538 | 0.9 |
| 145 | 16.37 | 9.2 | 1.050 | 0.3229 | 3.1 |
| 146 | 16.45 | 9.2 | 1.114 | 0.3353 | 3.0 |
| 147 | 16.66 | 9.1 | 0.659 | 0.1922 | 1.4 |
| 148 | 16.73 | 9.0 | 0.628 | 0.1722 | 1.4 |
| 149 | 16.96 | 8.9 | 0.610 | 0.2458 | 1.4 |
| 150 | 17.03 | 8.8 | 0.576 | 0.2541 | 1.0 |
| 151 | 17.14 | 8.8 | 0.417 | 0.2112 | 0.5 |
| 152 | 17.23 | 8.7 | 0.430 | 0.1764 | 0.6 |
| 153 | 17.36 | 8.7 | 0.422 | 0.2397 | 0.5 |
| 154 | 17.51 | 8.6 | 0.418 | 0.3080 | 0.5 |
| 155 | 17.66 | 8.5 | 0.488 | 0.3881 | 0.5 |
| 156 | 17.86 | 8.4 | 0.540 | 0.3391 | 0.6 |
| 157 | 18.25 | 8.1 | 0.617 | 0.2430 | 0.9 |
| 158 | 18.35 | 8.1 | 0.575 | 0.2211 | 0.8 |
| 159 | 18.46 | 8.0 | 0.486 | 0.2111 | 0.6 |
| 160 | 18.55 | 8.0 | 0.470 | 0.2178 | 0.5 |
| 161 | 18.71 | 7.9 | 0.538 | 0.2162 | 0.7 |
| 162 | 18.81 | 7.8 | 0.332 | 0.1923 | 0.3 |
| 163 | 18.90 | 7.8 | 0.344 | 0.1944 | 0.3 |
| 164 | 19.03 | 7.7 | 0.546 | 0.2029 | 0.9 |
| 165 | 19.18 | 7.6 | 0.291 | 0.2032 | 0.2 |
| 166 | 19.29 | 7.6 | 0.386 | 0.2537 | 0.3 |
| 167 | 19.54 | 7.4 | 0.440 | 0.5435 | 0.2 |
| 168 | 19.75 | 7.3 | 0.635 | 0.5065 | 0.5 |

The heat capacity comes to 2.24 MJ/(m³ K), and the last column to 0.267 W/(m K). The mean mode moves at 0.44 km/s and has a width of 0.33 THz, against a mean spacing between branches of 20.00/168 = 0.12 THz. Weighted by the particle conductivity, the median speed is 1.91 km/s, the median lifetime 2.0 ps and the median mean free path 4.9 nm.

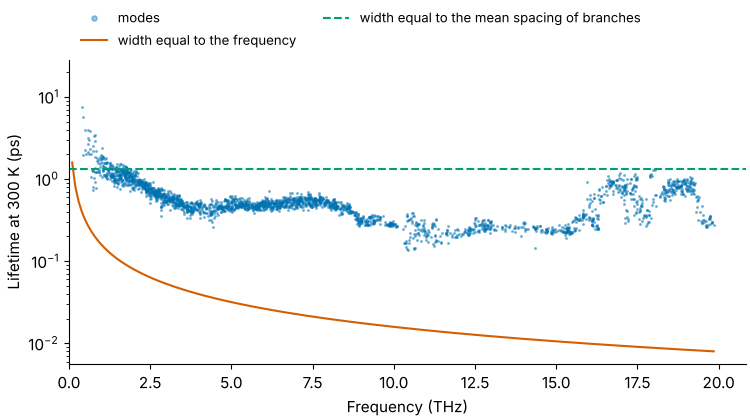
The lifetimes at 300 K of 2,500 modes of S18, picked at random from the mesh's distinct wave vectors. Modes below the dashed line overlap their neighbours, as do some above it where branches crowd. Below the solid line a mode would hardly oscillate, and none of those drawn lies there.

#### The conductivity

Conductivities are in W/(m K). x, y and z are the Cartesian axes in which the conventional cell's unit vectors are a = (1.000, 0.001, −0.001), b = (0.135, 0.991, 0.002), c = (0.110, 0.172, 0.979).

| T (K) | xx | yy | zz | yz | xz | xy | Mean as particles | Mean between branches | Mean in total | Width ÷ frequency, capped at 100%, mean by heat capacity |
| --- | --- | --- | --- | --- | --- | --- | --- | --- | --- | --- |
| 50 | 1.461 | 0.939 | 2.482 | 0.273 | −0.050 | 0.165 | 1.517 | 0.110 | 1.628 | 1.2% |
| 100 | 0.863 | 0.683 | 1.444 | 0.102 | −0.036 | 0.102 | 0.707 | 0.289 | 0.997 | 2.4% |
| 150 | 0.750 | 0.684 | 1.251 | 0.057 | −0.035 | 0.091 | 0.483 | 0.412 | 0.895 | 3.5% |
| 200 | 0.718 | 0.713 | 1.184 | 0.036 | −0.035 | 0.087 | 0.377 | 0.495 | 0.872 | 4.5% |
| 300 | 0.699 | 0.754 | 1.127 | 0.016 | −0.033 | 0.082 | 0.267 | 0.593 | 0.860 | 6.4% |
| 400 | 0.691 | 0.773 | 1.097 | 0.007 | −0.031 | 0.076 | 0.207 | 0.646 | 0.854 | 8.3% |
| 500 | 0.687 | 0.782 | 1.075 | 0.001 | −0.029 | 0.072 | 0.169 | 0.679 | 0.848 | 10.3% |
| 600 | 0.686 | 0.787 | 1.059 | −0.002 | −0.028 | 0.068 | 0.143 | 0.701 | 0.844 | 12.3% |
| 750 | 0.687 | 0.792 | 1.039 | −0.006 | −0.025 | 0.062 | 0.115 | 0.724 | 0.839 | 15.2% |
| 900 | 0.690 | 0.796 | 1.024 | −0.008 | −0.023 | 0.057 | 0.097 | 0.740 | 0.836 | 18.2% |

At 300 K the principal values are 0.638, 0.813 and 1.13, and the terms between branches give 69% of the mean. From 300 to 600 K the mean goes as T to the power −0.03, where particles with a classical heat capacity would give −1. The value at 50 K hangs on few modes, and is the least sure.

With the heat capacity C, the mean conductivity gives the diffusivity κ/C, which sets how fast a change of temperature spreads, and the effusivity √(κC), which sets how much heat a surface takes up.

| T (K) | κ (W/(m K)) | C (MJ/(m³ K)) | Diffusivity (mm²/s) | Effusivity (W √s/(m² K)) |
| --- | --- | --- | --- | --- |
| 100 | 0.997 | 1.23 | 0.809 | 1110 |
| 300 | 0.860 | 2.24 | 0.384 | 1390 |
| 600 | 0.844 | 2.53 | 0.333 | 1460 |

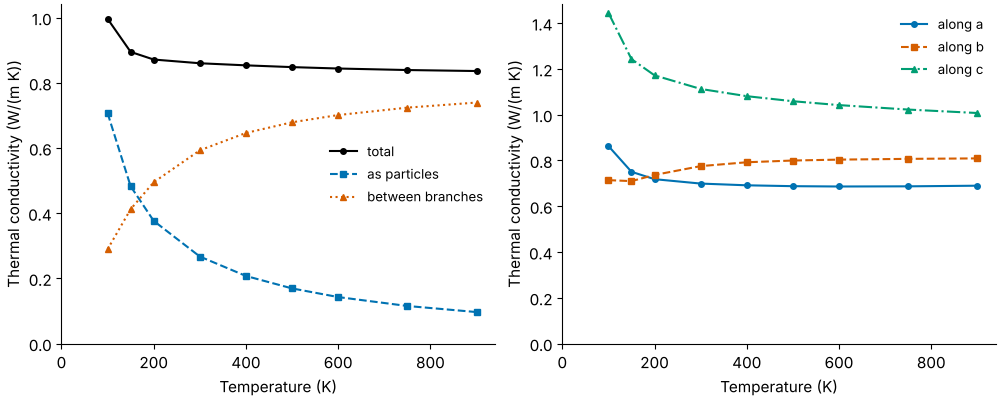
The lattice's thermal conductivity of S18, from the first run (on a mesh, with Lorentzian lines), as the mean over directions with its two parts (left), and in total along the conventional cell's axes (right).

#### Which phonons carry it

| Frequency (THz) | Particle conductivity at 300 K (mW/(m K)) |
| --- | --- |
| 0.00 to 1.00 | 156.2 |
| 1.00 to 2.00 | 32.5 |
| 2.00 to 3.00 | 11.3 |
| 3.00 to 4.00 | 6.3 |
| 4.00 to 5.00 | 5.7 |
| 5.00 to 6.00 | 4.2 |
| 6.00 to 6.99 | 5.1 |
| 6.99 to 7.99 | 3.4 |
| 7.99 to 8.99 | 2.2 |
| 8.99 to 9.99 | 2.0 |
| 9.99 to 10.99 | 1.8 |
| 10.99 to 11.99 | 2.5 |
| 11.99 to 12.99 | 3.3 |
| 12.99 to 13.99 | 5.0 |
| 13.99 to 14.99 | 1.5 |
| 14.99 to 15.99 | 2.0 |
| 15.99 to 16.99 | 11.2 |
| 16.99 to 17.99 | 4.2 |
| 17.99 to 18.98 | 4.7 |
| 18.98 to 19.98 | 1.7 |

| Mean free path up to (nm) | Share of the particle conductivity |
| --- | --- |
| 0.12 | 1.3% |
| 0.24 | 8.4% |
| 0.48 | 21.0% |
| 0.96 | 33.0% |
| 1.9 | 43.1% |
| 3.9 | 47.5% |
| 7.7 | 58.5% |
| 15 | 71.5% |
| 31 | 80.7% |

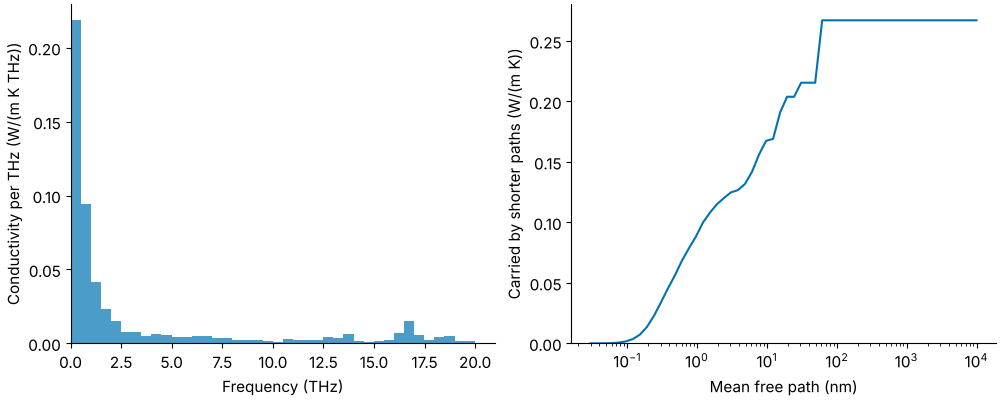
Which phonons of S18 carry the particle part of the conductivity at 300 K, by frequency (left) and accumulated over mean free path (right). Half of it comes from under 0.7 THz, and half from paths shorter than 4.9 nm.

Walls a distance L apart add a rate of about v/L to each mode. This is the mean conductivity with them, taking the terms between branches as unchanged, beside that of an isotopically pure crystal.

| T (K) | Large crystal | L = 10 nm | L = 30 nm | L = 100 nm | L = 1,000 nm | No isotopes |
| --- | --- | --- | --- | --- | --- | --- |
| 100 | 0.997 | 0.562 | 0.675 | 0.805 | 0.961 | 0.997 |
| 300 | 0.860 | 0.762 | 0.800 | 0.832 | 0.857 | 0.860 |
| 600 | 0.844 | 0.807 | 0.824 | 0.836 | 0.843 | 0.844 |

#### Convergence

At 300 K, as means over directions in W/(m K):

| Run | Wave vectors | Range of the constants (Å) | As particles | Between branches | Total |
| --- | --- | --- | --- | --- | --- |
| Main | 120 | 5.56 | 0.267 | 0.593 | 0.860 |
| Coarser mesh | 21 | 5.56 | 0.191 | 0.575 | 0.766 |
| Coarser mesh and shorter range | 21 | 4.56 | 0.191 | 0.575 | 0.766 |

The runs' differences give an error bar on the mean at 300 K. Where the finer mesh gives more, what a mesh misses is taken to go as its spacing.

| Source | Arithmetic | Change (W/(m K)) |
| --- | --- | --- |
| Mesh, carried on to an endless one | (0.860 − 0.766)/(∛(120/21) − 1) | 0.119 |
| Range of the constants | 0.766 − 0.766 | 0.000 |

The root of the sum of their squares is 0.119 W/(m K).

A finite mesh misses the longest sound waves, and relaxation times treat collisions that keep the crystal momentum as if they resisted the flow. Both tend to make the value too low, and leaving out four-phonon scattering and defects makes it too high.

### The polymorph's values

At 300 K the mean is 0.86 ± 0.12 W/(m K). That bar is the mean's alone, and covers the mesh and the range of the third-order constants, but those constants weren't tested against DFT for S18. It doesn't cover the harmonic supercell's size, four-phonon scattering, the shift of frequencies with temperature or defects, which may matter more.

At 300 K S18 conducts 0.699, 0.775 and 1.11 W/(m K) along its conventional axes a, b and c. Half of its particle part comes from mean free paths under 4.9 nm, and grains of 30 nm would bring the mean down to 0.800 W/(m K).

In S18 a coarser mesh changes the value at 300 K by −11%, so it isn't converged to better than that. In S18 a single mode and its images carry 19% of the particle part, which a finer mesh may change. With the force constants interpolated between the supercell's own wave vectors, S18 has imaginary modes down to 0.55i THz, which are left out of any sum that meets them. At q = (0, 0, 1/2) in the conventional cell's reciprocal axes, interpolation gives 0.55i THz, and a supercell that holds that wave vector gives 0.23 THz. So that mode is an artefact of the interpolation. False softness tends to overstate the atoms' thermal motion, and makes other values that hang on the lowest modes less sure. In S18 48% of the rms force at 600 K isn't harmonic, so its values at that temperature and above are rough. For Sb in S18 43% of the rms force isn't harmonic at 300 K, so that element's motion is rough from there. No separate long-range electric term is added to the phonons, so the splitting of longitudinal from transverse optical modes is missing at Γ and rough near it. The values are for a perfect crystal, and assume that the phase survives at each temperature.

The terms between branches here have Lorentzian lines, which overstate the pairs of modes that lie far apart in frequency. A rough test took the modes as damped oscillators instead, with 16 wave vectors, a small supercell and the widths found before. At 300 K it lowers the mean conductivity of S18 by 6%, or 8% in the worst direction. So the values with Lorentzians are probably too high by about that much, which their bars don't cover.

Further known sources of error: the Lorentzian lines, which overstate the terms between branches; the mesh of k-points or wave vectors.

## Inelastic neutron scattering of polymorph S18

The phonons here are calculated in the learned interatomic potential that was used for the structure search.

A neutron that creates a phonon loses that phonon's energy, so the scattering at each momentum transfer Q maps the spectrum. For one mode of angular frequency ω and eigenvector e, the strength is |Σ b·exp(−Q·U·Q/2)·(Q·e)/√m|²·(n + 1)·ħ/(2ω). Σ runs over the primitive cell's N atoms, b is the natural element's coherent scattering length in pymatgen's table, U the atom's mean square displacement, m its mass and n the mode's occupation. The dynamical matrix is taken at Q with the atoms' positions in its phases, so e already holds the phase factor through which the atoms interfere. S(Q, E) is the sum of the strengths in an energy bin, averaged over the directions of Q, and divided by N and by the bin's width. Modes under 0.1 THz are left out.

### Polymorph S18

The phonons are the learned potential's, from a supercell of 2408 atoms. In each of 40 shells of Q, 0.25 1/Å thick, 100 vectors were drawn at random. The table gives S(Q, E) in thousandths of fm² per meV and atom, averaged over ranges of Q in 1/Å. Empty rows are skipped. Below the optical modes the scattering comes from few of the vectors, and is the least sure. Warming fills the low modes, but its thermal factor also weakens every one-phonon line, so the warm spectrum can lie under the cold one at high energies.

| Energy (meV) | 20 K, Q 0 to 2 | 20 K, Q 2 to 4 | 20 K, Q 4 to 6 | 20 K, Q 6 to 8 | 20 K, Q 8 to 10 | 300 K, Q 2 to 10 |
| --- | --- | --- | --- | --- | --- | --- |
| 0.0 to 2.2 | 2.0 | 19.4 | 73.8 | 84.5 | 151.9 | 379.6 |
| 2.2 to 4.3 | 5.6 | 55.5 | 137.8 | 243.4 | 317.2 | 445.7 |
| 4.3 to 6.5 | 6.0 | 64.9 | 160.0 | 271.2 | 346.2 | 367.4 |
| 6.5 to 8.6 | 6.1 | 65.3 | 158.4 | 284.1 | 355.6 | 295.8 |
| 8.6 to 10.8 | 4.7 | 52.8 | 124.0 | 218.9 | 277.7 | 181.5 |
| 10.8 to 12.9 | 4.2 | 46.1 | 109.8 | 193.3 | 246.5 | 138.8 |
| 12.9 to 15.1 | 2.8 | 34.2 | 78.3 | 142.7 | 180.4 | 92.6 |
| 15.1 to 17.2 | 2.3 | 25.9 | 60.8 | 108.5 | 139.0 | 66.1 |
| 17.2 to 19.4 | 1.7 | 18.9 | 47.8 | 85.2 | 107.1 | 49.7 |
| 19.4 to 21.5 | 1.8 | 20.4 | 48.9 | 82.9 | 111.9 | 47.6 |
| 21.5 to 23.7 | 2.2 | 22.8 | 54.6 | 95.5 | 129.8 | 49.8 |
| 23.7 to 25.8 | 2.6 | 23.4 | 56.2 | 100.2 | 135.0 | 48.5 |
| 25.8 to 28.0 | 2.8 | 19.0 | 46.8 | 79.4 | 108.1 | 36.5 |
| 28.0 to 30.1 | 2.8 | 17.7 | 43.0 | 74.2 | 100.7 | 31.7 |
| 30.1 to 32.3 | 3.3 | 17.6 | 42.7 | 75.5 | 101.7 | 30.5 |
| 32.3 to 34.4 | 3.0 | 14.3 | 37.7 | 64.9 | 88.4 | 25.7 |
| 34.4 to 36.6 | 2.3 | 10.0 | 25.5 | 44.3 | 64.4 | 18.7 |
| 36.6 to 38.7 | 2.1 | 9.5 | 24.3 | 42.4 | 60.5 | 17.0 |
| 38.7 to 40.9 | 0.8 | 3.5 | 9.5 | 16.5 | 23.3 | 7.4 |
| 40.9 to 43.0 | 0.8 | 4.1 | 11.3 | 18.7 | 28.4 | 8.9 |
| 43.0 to 45.2 | 1.1 | 5.5 | 13.9 | 25.2 | 36.6 | 11.5 |
| 45.2 to 47.3 | 0.8 | 4.5 | 11.1 | 19.7 | 27.5 | 9.0 |
| 47.3 to 49.5 | 0.4 | 2.9 | 7.2 | 12.9 | 19.5 | 6.0 |
| 49.5 to 51.6 | 0.4 | 3.1 | 8.3 | 13.9 | 20.3 | 6.6 |
| 51.6 to 53.8 | 0.5 | 5.2 | 12.9 | 22.3 | 33.6 | 11.0 |
| 53.8 to 55.9 | 0.1 | 1.0 | 2.7 | 5.1 | 8.0 | 2.4 |
| 55.9 to 58.1 | 0.2 | 1.8 | 4.5 | 8.0 | 12.6 | 3.9 |
| 58.1 to 60.2 | 0.3 | 2.2 | 5.3 | 8.9 | 12.9 | 4.3 |
| 60.2 to 62.4 | 0.4 | 2.9 | 8.1 | 11.4 | 19.9 | 5.9 |
| 62.4 to 64.5 | 0.6 | 3.2 | 9.0 | 13.5 | 23.8 | 6.6 |
| 64.5 to 66.7 | 0.9 | 3.5 | 10.0 | 18.1 | 27.0 | 8.1 |
| 66.7 to 68.8 | 0.8 | 3.6 | 9.8 | 15.4 | 25.6 | 6.3 |
| 68.8 to 71.0 | 0.8 | 4.6 | 12.2 | 18.1 | 28.7 | 6.3 |
| 71.0 to 73.1 | 0.7 | 4.6 | 11.8 | 18.5 | 27.8 | 6.7 |
| 73.1 to 75.3 | 0.4 | 2.0 | 5.1 | 8.6 | 13.0 | 3.1 |
| 75.3 to 77.4 | 0.9 | 3.7 | 9.5 | 16.4 | 24.4 | 5.1 |
| 77.4 to 79.6 | 1.1 | 4.7 | 11.4 | 19.1 | 30.1 | 6.5 |
| 79.6 to 81.7 | 0.7 | 2.3 | 6.2 | 10.5 | 15.7 | 4.2 |
| 81.7 to 83.9 | 0.1 | 0.3 | 0.9 | 1.5 | 2.6 | 0.7 |

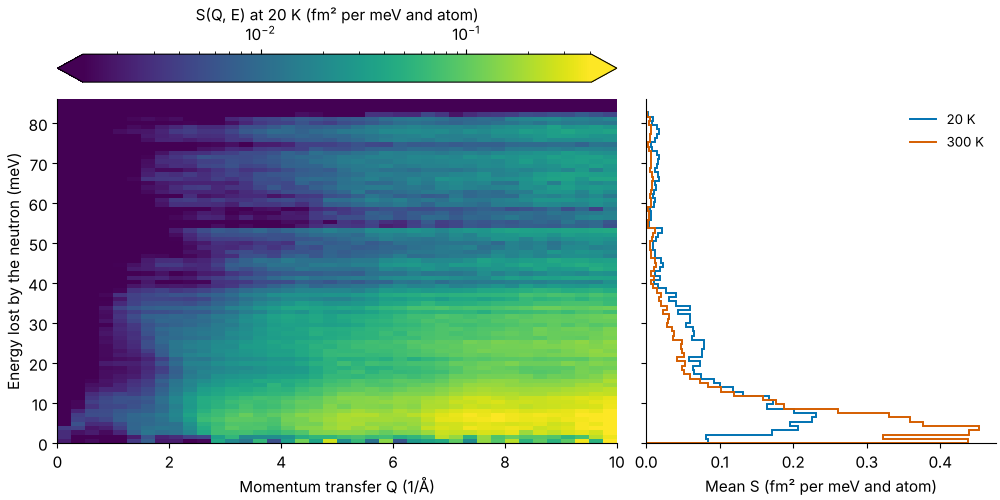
The coherent one-phonon scattering by a powder of S18 at 20 K (left, on a logarithmic scale), and its mean over Q from 2 to 10 1/Å at two temperatures (right). The speckle comes from sampling 100 vectors in each shell of Q.

These are the peaks of the mean spectrum at 20 K. A peak is a bin, 1.08 meV wide, that stands over three combined standard errors above the dip between it and any higher one. The search starts after the first bin that lies wholly above 0.1 THz, and at most the ten highest are listed.

| Energy (meV) | THz | S (fm² per meV and atom) | Standard error of S over ten batches of directions |
| --- | --- | --- | --- |
| 7.0 | 1.69 | 0.2308 | ±0.0032 |
| 19.9 | 4.81 | 0.0735 | ±0.0011 |
| 25.3 | 6.11 | 0.0789 | ±0.0012 |
| 31.7 | 7.67 | 0.0596 | ±0.0009 |
| 33.9 | 8.19 | 0.0599 | ±0.0007 |
| 37.1 | 8.97 | 0.0411 | ±0.0004 |
| 41.4 | 10.01 | 0.0192 | ±0.0005 |
| 44.6 | 10.79 | 0.0224 | ±0.0003 |
| 53.2 | 12.87 | 0.0209 | ±0.0006 |
| 78.0 | 18.85 | 0.0180 | ±0.0004 |

### Limits

As a test, six supercells were drawn from the harmonic phonons' own distribution of displacements, with zero-point motion. This is the rms force that the harmonic constants miss in them, as a share of the whole, at the first of 100, 300 and 600 K where it passes 40%. The test's supercell is smaller than the phonons', and has harmonic constants of its own. A large share need not shift an element's mean frequency much.

| T (K) | All atoms of S18 | F | Ga | Sb |
| --- | --- | --- | --- | --- |
| 300 | 38% | 37% | 30% | 43% |
| 600 | 48% | 47% | 38% | 54% |

The bars cover the sampling alone. Incoherent scattering, absorption, scattering by several phonons and the modes' widths are left out, as is which Q and E an instrument can reach. With the force constants interpolated between the supercell's own wave vectors, S18 has imaginary modes down to 0.55i THz, which are left out of any sum that meets them. At q = (0, 0, 1/2) in the conventional cell's reciprocal axes, interpolation gives 0.55i THz, and a supercell that holds that wave vector gives 0.23 THz. So that mode is an artefact of the interpolation. False softness tends to overstate the atoms' thermal motion, and makes other values that hang on the lowest modes less sure. In S18 48% of the rms force at 600 K isn't harmonic, so its values at that temperature and above are rough. For Sb in S18 43% of the rms force isn't harmonic at 300 K, so that element's motion is rough from there. No separate long-range electric term is added to the phonons, so the splitting of longitudinal from transverse optical modes is missing at Γ and rough near it.

## Powder patterns and thermal motion of polymorph S18

DFT here is VASP in r²SCAN+rVV10.

The phonons here are calculated in the learned interatomic potential that was used for the structure search.

A powder pattern is how a laboratory would recognise the phase. The lines' places follow from the cell by Bragg's law, λ = 2d sin θ, and their strengths from the structure factor F = Σ f·exp(−2π² g·U·g)·exp(2πi g·r), summed over the atoms. Here g is the reciprocal vector of length 1/d, r an atom's place, U its tensor of mean square displacements, and f its scattering strength. For X-rays f starts at the atomic number and falls with sin θ/λ, and for neutrons it's a fixed length, which doesn't grow with the atomic number. Both come from standard tables for neutral, natural atoms. The wavelength is set to λ = 1.5406 Å (copper Kα₁) throughout.

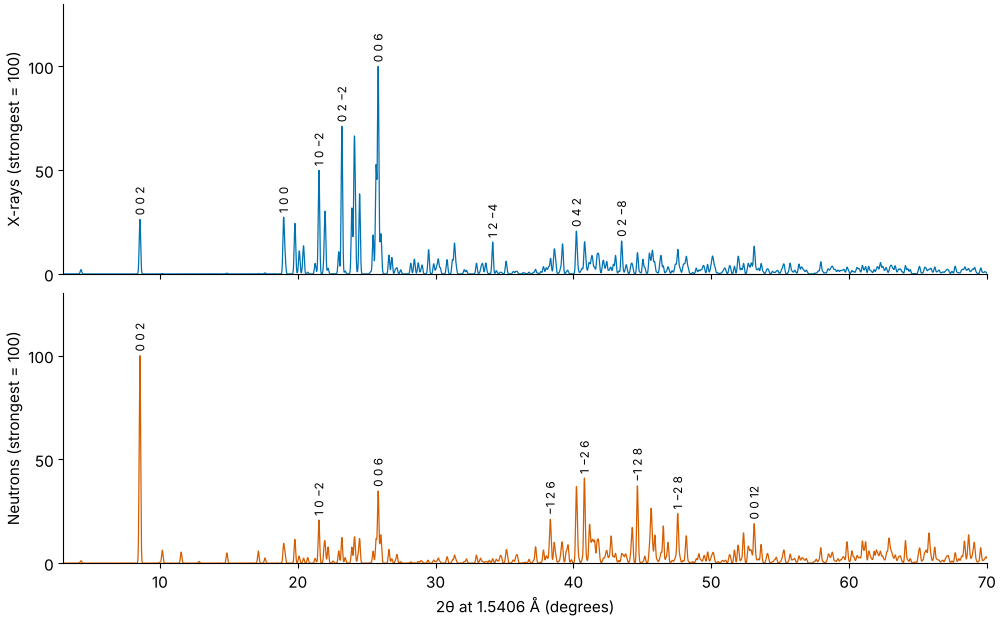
The calculated powder pattern of S18, for X-rays (top) and neutrons (bottom). Lines are given a full width of 0.12°, and some strong peaks are labelled, in the conventional cell of S18, by the reflection that adds the most at their top.

### Polymorph S18

DFT's static cell, in P1, has a = 4.700, b = 8.978 and c = 20.875 Å, with α = 78.7°, β = 83.7° and γ = 81.7°. The thermal strain comes from the learned potential's phonons in twelve strained cells. To first order it is the elastic compliance times Σ E·γ/V, where E is a mode's energy with its zero-point part, γ its Grüneisen tensor and V the volume. At 300 K that gives 0.83%, 0.94% and 1.21% along a, b and c. The cell then has a = 4.739, b = 9.062 and c = 21.126 Å, with α = 79.3°, β = 83.5° and γ = 81.9°, which is 3.2% larger in volume. The fractional coordinates are left as DFT's.

#### Thermal motion

An atom of mass m has U = Σ E·e·e*/(m·ω²), averaged over the mesh's wave vectors and summed over the branches, where E is a mode's energy with its zero-point part and e the atom's part of its eigenvector. These come from the learned potential's harmonic phonons, on a mesh of 14×8×4. A finite mesh misses a little of the longest waves' motion. At 300 K the distinct sites have the following, in Å², with B = 8π²U for the mean.

| Element and Wyckoff letter | x | y | z | Least U | Middle | Greatest | Mean U | B |
| --- | --- | --- | --- | --- | --- | --- | --- | --- |
| F a | 0.7318 | 0.1461 | 0.9153 | 0.0193 | 0.0431 | 0.0572 | 0.0399 | 3.15 |
| F a | 0.5249 | 0.6848 | 0.5821 | 0.0168 | 0.0333 | 0.0616 | 0.0372 | 2.94 |
| F a | 0.2322 | 0.0682 | 0.9809 | 0.0127 | 0.0355 | 0.0588 | 0.0357 | 2.82 |
| F a | 0.5998 | 0.3846 | 0.6550 | 0.0118 | 0.0173 | 0.0246 | 0.0179 | 1.41 |
| F a | 0.5539 | 0.3145 | 0.7969 | 0.0128 | 0.0176 | 0.0280 | 0.0195 | 1.54 |
| F a | 0.0460 | 0.3648 | 0.7285 | 0.0098 | 0.0161 | 0.0262 | 0.0174 | 1.37 |
| F a | 0.0066 | 0.1310 | 0.6669 | 0.0115 | 0.0128 | 0.0190 | 0.0144 | 1.14 |
| F a | 0.9485 | 0.0788 | 0.7870 | 0.0112 | 0.0121 | 0.0203 | 0.0145 | 1.15 |
| F a | 0.4767 | 0.1099 | 0.7272 | 0.0095 | 0.0225 | 0.0327 | 0.0216 | 1.70 |
| F a | 0.3721 | 0.8459 | 0.7993 | 0.0116 | 0.0286 | 0.0312 | 0.0238 | 1.88 |
| F a | 0.1431 | 0.4450 | 0.5892 | 0.0189 | 0.0206 | 0.0402 | 0.0266 | 2.10 |
| F a | 0.5881 | 0.5367 | 0.9753 | 0.0119 | 0.0412 | 0.0511 | 0.0347 | 2.74 |
| F a | 0.5451 | 0.8367 | 0.9160 | 0.0235 | 0.0315 | 0.0453 | 0.0334 | 2.64 |
| F a | 0.4239 | 0.8890 | 0.6593 | 0.0114 | 0.0213 | 0.0279 | 0.0202 | 1.59 |
| F a | 0.9151 | 0.8785 | 0.5847 | 0.0192 | 0.0291 | 0.0598 | 0.0360 | 2.85 |
| F a | 0.5732 | 0.1772 | 0.5844 | 0.0162 | 0.0301 | 0.0564 | 0.0342 | 2.70 |
| F a | 0.9410 | 0.8357 | 0.7286 | 0.0095 | 0.0181 | 0.0296 | 0.0190 | 1.50 |
| F a | 0.6457 | 0.6076 | 0.7276 | 0.0146 | 0.0175 | 0.0378 | 0.0233 | 1.84 |
| F a | 0.1121 | 0.5689 | 0.7993 | 0.0167 | 0.0222 | 0.0315 | 0.0235 | 1.85 |
| F a | 0.2598 | 0.3532 | 0.9137 | 0.0207 | 0.0296 | 0.0705 | 0.0403 | 3.18 |
| F a | 0.1118 | 0.6765 | 0.9149 | 0.0189 | 0.0376 | 0.0499 | 0.0355 | 2.80 |
| F a | 0.3040 | 0.6819 | 0.4482 | 0.0209 | 0.0540 | 0.0740 | 0.0496 | 3.92 |
| F a | 0.4110 | 0.1044 | 0.0896 | 0.0165 | 0.0259 | 0.0580 | 0.0334 | 2.64 |
| F a | 0.7691 | 0.8404 | 0.4711 | 0.0122 | 0.0482 | 0.1570 | 0.0725 | 5.72 |
| F a | 0.4106 | 0.8362 | 0.1671 | 0.0117 | 0.0203 | 0.0350 | 0.0223 | 1.76 |
| F a | 0.3670 | 0.7703 | 0.3085 | 0.0114 | 0.0211 | 0.0324 | 0.0216 | 1.71 |
| F a | 0.8421 | 0.8237 | 0.2382 | 0.0098 | 0.0189 | 0.0297 | 0.0195 | 1.54 |
| F a | 0.8048 | 0.5922 | 0.1728 | 0.0117 | 0.0124 | 0.0207 | 0.0150 | 1.18 |
| F a | 0.7725 | 0.5306 | 0.2934 | 0.0117 | 0.0129 | 0.0212 | 0.0153 | 1.21 |
| F a | 0.2862 | 0.5643 | 0.2327 | 0.0099 | 0.0232 | 0.0306 | 0.0212 | 1.68 |
| F a | 0.1814 | 0.2829 | 0.2962 | 0.0118 | 0.0174 | 0.0317 | 0.0203 | 1.60 |
| F a | 0.9914 | 0.9224 | 0.0898 | 0.0195 | 0.0267 | 0.0548 | 0.0337 | 2.66 |
| F a | 0.2478 | 0.4772 | 0.3706 | 0.0170 | 0.0317 | 0.0512 | 0.0333 | 2.63 |
| F a | 0.2869 | 0.3189 | 0.4888 | 0.0118 | 0.0408 | 0.0598 | 0.0375 | 2.96 |
| F a | 0.2248 | 0.3509 | 0.1602 | 0.0119 | 0.0188 | 0.0278 | 0.0195 | 1.54 |
| F a | 0.7160 | 0.3614 | 0.0868 | 0.0188 | 0.0230 | 0.0482 | 0.0300 | 2.37 |
| F a | 0.2925 | 0.6181 | 0.0808 | 0.0173 | 0.0316 | 0.0678 | 0.0389 | 3.07 |
| F a | 0.7304 | 0.3020 | 0.2327 | 0.0101 | 0.0159 | 0.0324 | 0.0195 | 1.54 |
| F a | 0.1540 | 0.0582 | 0.2295 | 0.0155 | 0.0175 | 0.0450 | 0.0260 | 2.05 |
| F a | 0.6745 | 0.0348 | 0.3105 | 0.0170 | 0.0236 | 0.0412 | 0.0273 | 2.15 |
| F a | 0.1616 | 0.9690 | 0.3877 | 0.0198 | 0.0361 | 0.0695 | 0.0418 | 3.30 |
| F a | 0.8831 | 0.2650 | 0.4194 | 0.0177 | 0.0318 | 0.0489 | 0.0328 | 2.59 |
| Ga a | 0.7567 | 0.2421 | 0.7248 | 0.0090 | 0.0109 | 0.0127 | 0.0109 | 0.86 |
| Ga a | 0.2062 | 0.9741 | 0.7279 | 0.0084 | 0.0114 | 0.0124 | 0.0107 | 0.85 |
| Ga a | 0.5633 | 0.6915 | 0.2364 | 0.0085 | 0.0115 | 0.0129 | 0.0110 | 0.87 |
| Ga a | 0.0153 | 0.4325 | 0.2292 | 0.0090 | 0.0115 | 0.0124 | 0.0110 | 0.87 |
| Sb a | 0.5309 | 0.3973 | 0.5521 | 0.0131 | 0.0172 | 0.0188 | 0.0163 | 1.29 |
| Sb a | 0.5070 | 0.6591 | 0.8788 | 0.0132 | 0.0153 | 0.0298 | 0.0194 | 1.53 |
| Sb a | 0.5303 | 0.9038 | 0.5562 | 0.0133 | 0.0166 | 0.0234 | 0.0178 | 1.40 |
| Sb a | 0.0580 | 0.6072 | 0.7072 | 0.0100 | 0.0126 | 0.0183 | 0.0136 | 1.08 |
| Sb a | 0.3574 | 0.1616 | 0.8829 | 0.0118 | 0.0217 | 0.0243 | 0.0192 | 1.52 |
| Sb a | 0.4004 | 0.9097 | 0.0627 | 0.0144 | 0.0153 | 0.0191 | 0.0163 | 1.28 |
| Sb a | 0.2938 | 0.2571 | 0.3928 | 0.0121 | 0.0155 | 0.0193 | 0.0157 | 1.24 |
| Sb a | 0.3376 | 0.4184 | 0.0553 | 0.0136 | 0.0173 | 0.0184 | 0.0164 | 1.30 |
| Sb a | 0.7498 | 0.0731 | 0.2161 | 0.0101 | 0.0173 | 0.0176 | 0.0150 | 1.18 |
| Sb a | 0.0254 | 0.7770 | 0.3861 | 0.0132 | 0.0160 | 0.0346 | 0.0213 | 1.68 |

| T (K) | Mean U of F | Mean U of Ga | Mean U of Sb |
| --- | --- | --- | --- |
| 0 | 0.0052 | 0.0015 | 0.0018 |
| 100 | 0.0110 | 0.0040 | 0.0060 |
| 200 | 0.0196 | 0.0074 | 0.0115 |
| 300 | 0.0286 | 0.0109 | 0.0171 |
| 400 | 0.0377 | 0.0144 | 0.0227 |
| 600 | 0.0561 | 0.0215 | 0.0340 |
| 900 | 0.0839 | 0.0322 | 0.0510 |

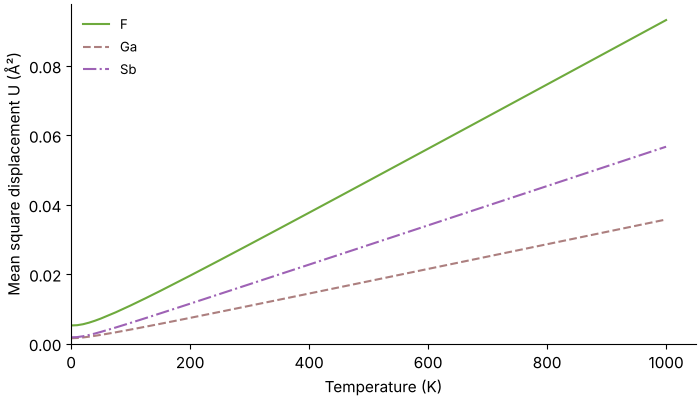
The harmonic mean square displacement along one direction in S18, averaged over directions and over each element's atoms. What remains at 0 K is zero-point motion.

#### The strongest X-ray line, worked through

For 0 0 6, d = 3.4454 Å, so 2θ = 25.84° and sin θ/λ = 0.1451 per Å. Each element's sum is over its atoms in the calculated cell of 56, and holds their phases and thermal factors.

| Element | f (electrons) | Sum, real part | Imaginary part |
| --- | --- | --- | --- |
| F | 7.64 | −8.112 | −5.242 |
| Ga | 26.95 | −2.778 | 2.693 |
| Sb | 44.37 | −3.723 | 8.734 |

Adding f times each sum gives |F| = 517.3 electrons. The line's strength is |F|² times the number of equivalent reflections, 2, times the Lorentz and polarisation factor (1 + cos²2θ)/(sin²θ·cos θ) = 37.2. Neutrons have the same form without the factor 1 + cos²2θ.

#### Lines

From 2θ = 3.1° to 70°, 391 distinct reflections reach 1% of the strongest for X-rays or for neutrons. These are the 150 strongest. Reflections that overlap are listed apart.

| h k l | d (Å) | 2θ (°) | Equivalents | X-ray F (electrons) | X-ray strength (strongest = 100) | Neutron F (fm) | Neutron strength (strongest = 100) |
| --- | --- | --- | --- | --- | --- | --- | --- |
| 0 0 2 | 10.3363 | 8.55 | 2 | 86.1 | 26.6 | 54.6 | 100.0 |
| 0 1 1 | 8.6880 | 10.17 | 2 | 9.1 | 0.2 | 16.1 | 6.2 |
| 0 1 −1 | 7.6602 | 11.54 | 2 | 4.7 | 0.0 | 17.0 | 5.3 |
| 0 1 3 | 5.9576 | 14.86 | 2 | 17.4 | 0.4 | 20.9 | 4.9 |
| 0 0 4 | 5.1682 | 17.14 | 2 | 13.4 | 0.2 | 26.2 | 5.8 |
| 1 0 0 | 4.6730 | 18.98 | 2 | 192.6 | 26.4 | 35.6 | 8.8 |
| 1 0 1 | 4.6485 | 19.08 | 2 | 108.9 | 8.3 | 25.0 | 4.3 |
| 0 2 1 | 4.4826 | 19.79 | 2 | 179.7 | 21.1 | 41.6 | 11.0 |
| 1 0 −1 | 4.4726 | 19.83 | 2 | 87.8 | 5.0 | 9.4 | 0.6 |
| 1 0 2 | 4.4090 | 20.12 | 2 | 112.6 | 8.0 | 15.3 | 1.4 |
| 0 2 2 | 4.3440 | 20.43 | 2 | 141.7 | 12.3 | 19.7 | 2.3 |
| 0 2 −1 | 4.1756 | 21.26 | 2 | 94.4 | 5.0 | 19.9 | 2.2 |
| 1 1 −1 | 4.1246 | 21.53 | 2 | 112.2 | 6.9 | 27.1 | 4.0 |
| 1 0 −2 | 4.1217 | 21.54 | 2 | 282.4 | 43.6 | 55.3 | 16.6 |
| 0 2 3 | 4.0522 | 21.92 | 2 | 106.1 | 5.9 | 34.0 | 6.1 |
| 1 0 3 | 4.0394 | 21.99 | 2 | 231.5 | 28.1 | 38.2 | 7.6 |
| 1 1 3 | 4.0002 | 22.20 | 2 | 71.9 | 2.7 | 38.8 | 7.7 |
| −1 1 1 | 3.8689 | 22.97 | 2 | 130.4 | 8.1 | 26.2 | 3.3 |
| 0 2 −2 | 3.8301 | 23.20 | 2 | 392.1 | 72.0 | 51.2 | 12.3 |
| 1 0 −3 | 3.7160 | 23.93 | 2 | 270.2 | 32.0 | 41.5 | 7.6 |
| 0 2 4 | 3.6889 | 24.11 | 2 | 359.7 | 55.9 | 45.6 | 9.1 |
| −1 1 2 | 3.6814 | 24.16 | 2 | 146.3 | 9.2 | 32.4 | 4.6 |
| 1 −1 2 | 3.6773 | 24.18 | 2 | 177.1 | 13.5 | 13.6 | 0.8 |
| 1 1 4 | 3.6486 | 24.38 | 2 | 46.1 | 0.9 | 27.6 | 3.2 |
| 1 0 4 | 3.6319 | 24.49 | 2 | 305.3 | 39.0 | 52.2 | 11.5 |
| 1 2 1 | 3.4946 | 25.47 | 2 | 221.9 | 19.0 | 38.3 | 5.8 |
| 1 2 2 | 3.4657 | 25.68 | 2 | 367.4 | 51.1 | 54.1 | 11.3 |
| 0 0 6 | 3.4454 | 25.84 | 2 | 517.3 | 100.0 | 95.0 | 34.5 |
| 1 2 0 | 3.4260 | 25.99 | 2 | 93.3 | 3.2 | 31.9 | 3.8 |
| −1 1 3 | 3.4211 | 26.03 | 2 | 152.1 | 8.5 | 43.1 | 7.0 |
| 1 −1 3 | 3.4161 | 26.06 | 2 | 159.0 | 9.3 | 34.7 | 4.5 |
| 1 2 3 | 3.3462 | 26.62 | 2 | 161.3 | 9.1 | 42.7 | 6.6 |
| 1 0 −4 | 3.3213 | 26.82 | 2 | 117.3 | 4.7 | 18.1 | 1.2 |
| 0 2 5 | 3.3195 | 26.84 | 2 | 99.1 | 3.4 | 16.4 | 1.0 |
| 1 2 −1 | 3.2759 | 27.20 | 2 | 92.2 | 2.8 | 34.4 | 4.1 |
| 1 2 4 | 3.1617 | 28.20 | 2 | 129.7 | 5.2 | 14.1 | 0.6 |
| −1 1 4 | 3.1345 | 28.45 | 2 | 136.2 | 5.6 | 7.1 | 0.2 |
| 0 2 −4 | 3.1033 | 28.74 | 2 | 134.7 | 5.4 | 15.5 | 0.8 |
| 1 2 −2 | 3.0736 | 29.03 | 2 | 119.5 | 4.2 | 15.5 | 0.7 |
| −1 2 1 | 3.0257 | 29.50 | 2 | 200.6 | 11.4 | 3.3 | 0.0 |
| 0 3 1 | 2.9895 | 29.86 | 2 | 133.6 | 4.9 | 22.3 | 1.4 |
| −1 2 2 | 2.9576 | 30.19 | 2 | 124.3 | 4.1 | 21.6 | 1.3 |
| 1 0 6 | 2.9001 | 30.81 | 2 | 115.5 | 3.4 | 17.0 | 0.8 |
| 0 3 3 | 2.8960 | 30.85 | 2 | 128.5 | 4.2 | 30.4 | 2.5 |
| 1 −2 2 | 2.8622 | 31.23 | 2 | 161.3 | 6.5 | 24.3 | 1.6 |
| 1 2 −3 | 2.8490 | 31.37 | 2 | 130.2 | 4.2 | 19.6 | 1.0 |
| 1 −1 5 | 2.8488 | 31.38 | 2 | 148.1 | 5.4 | 25.8 | 1.8 |
| 0 3 −1 | 2.8481 | 31.38 | 2 | 133.7 | 4.4 | 18.0 | 0.9 |
| −1 2 3 | 2.8389 | 31.49 | 2 | 126.0 | 3.9 | 22.1 | 1.3 |
| 1 −2 3 | 2.7145 | 32.97 | 2 | 131.8 | 3.9 | 37.5 | 3.4 |
| −1 2 4 | 2.6869 | 33.32 | 2 | 120.5 | 3.1 | 8.7 | 0.2 |
| 0 2 7 | 2.6791 | 33.42 | 2 | 145.4 | 4.6 | 18.9 | 0.8 |
| 1 0 −6 | 2.6616 | 33.65 | 2 | 127.9 | 3.5 | 3.2 | 0.0 |
| 1 2 −4 | 2.6240 | 34.14 | 2 | 234.7 | 11.3 | 16.0 | 0.6 |
| 0 3 5 | 2.6235 | 34.15 | 2 | 144.0 | 4.3 | 26.6 | 1.6 |
| 0 3 −3 | 2.5534 | 35.12 | 2 | 163.4 | 5.2 | 47.4 | 4.8 |
| 1 −2 4 | 2.5480 | 35.19 | 2 | 66.9 | 0.9 | 42.0 | 3.8 |
| 1 2 7 | 2.4976 | 35.93 | 2 | 74.1 | 1.0 | 41.9 | 3.6 |
| 1 2 −5 | 2.4116 | 37.25 | 2 | 113.4 | 2.2 | 61.3 | 7.2 |
| 1 −2 5 | 2.3767 | 37.82 | 2 | 132.0 | 2.9 | 52.7 | 5.2 |
| −1 2 6 | 2.3476 | 38.31 | 2 | 39.3 | 0.2 | 82.2 | 12.4 |
| 2 0 1 | 2.3453 | 38.35 | 2 | 210.2 | 7.0 | 69.7 | 8.9 |
| 2 1 0 | 2.3302 | 38.61 | 2 | 259.3 | 10.6 | 72.2 | 9.4 |
| 1 −3 1 | 2.3253 | 38.69 | 2 | 174.7 | 4.8 | 27.5 | 1.4 |
| 2 0 −1 | 2.2988 | 39.15 | 2 | 114.4 | 2.0 | 60.3 | 6.4 |
| 1 2 8 | 2.2956 | 39.21 | 2 | 269.2 | 11.0 | 48.4 | 4.1 |
| 0 3 7 | 2.2937 | 39.25 | 2 | 144.7 | 3.2 | 28.8 | 1.4 |
| 1 1 −7 | 2.2727 | 39.63 | 2 | 66.8 | 0.7 | 64.1 | 7.1 |
| 0 4 2 | 2.2413 | 40.20 | 2 | 276.1 | 10.9 | 119.0 | 23.7 |
| 2 1 4 | 2.2407 | 40.21 | 2 | 214.6 | 6.6 | 43.1 | 3.1 |
| 0 4 1 | 2.2381 | 40.26 | 2 | 175.6 | 4.4 | 93.5 | 14.6 |
| 1 −2 6 | 2.2102 | 40.79 | 2 | 127.2 | 2.2 | 128.7 | 27.0 |
| 2 1 −2 | 2.2101 | 40.80 | 2 | 186.1 | 4.8 | 26.1 | 1.1 |
| 0 4 0 | 2.2093 | 40.81 | 2 | 168.0 | 3.9 | 71.3 | 8.3 |
| 2 2 2 | 2.2080 | 40.84 | 2 | 167.8 | 3.9 | 40.0 | 2.6 |
| 1 3 7 | 2.2078 | 40.84 | 2 | 72.7 | 0.7 | 43.5 | 3.1 |
| 2 0 4 | 2.2045 | 40.90 | 2 | 161.7 | 3.6 | 35.7 | 2.1 |
| 2 −1 0 | 2.1937 | 41.11 | 2 | 162.2 | 3.6 | 34.5 | 1.9 |
| 2 −1 1 | 2.1909 | 41.17 | 2 | 83.0 | 0.9 | 60.8 | 5.9 |
| 1 1 9 | 2.1902 | 41.18 | 2 | 121.3 | 2.0 | 83.5 | 11.2 |
| 2 2 3 | 2.1858 | 41.27 | 2 | 156.7 | 3.3 | 49.9 | 4.0 |
| −1 2 7 | 2.1826 | 41.33 | 2 | 175.6 | 4.2 | 60.7 | 5.9 |
| 1 0 −8 | 2.1801 | 41.38 | 2 | 182.5 | 4.5 | 41.3 | 2.7 |
| 1 3 −4 | 2.1773 | 41.44 | 2 | 67.6 | 0.6 | 61.1 | 5.9 |
| 0 4 4 | 2.1720 | 41.54 | 2 | 113.9 | 1.7 | 67.6 | 7.2 |
| 2 −1 2 | 2.1641 | 41.70 | 2 | 198.0 | 5.2 | 63.8 | 6.4 |
| −1 1 8 | 2.1620 | 41.74 | 2 | 165.1 | 3.6 | 46.6 | 3.4 |
| 1 −1 8 | 2.1587 | 41.81 | 2 | 179.4 | 4.2 | 55.9 | 4.9 |
| 0 4 −1 | 2.1576 | 41.83 | 2 | 155.9 | 3.2 | 32.8 | 1.7 |
| −1 3 5 | 2.1413 | 42.17 | 2 | 155.5 | 3.1 | 26.5 | 1.1 |
| 2 2 −1 | 2.1291 | 42.42 | 2 | 188.4 | 4.5 | 25.4 | 1.0 |
| −2 1 2 | 2.1282 | 42.44 | 2 | 90.2 | 1.0 | 51.7 | 4.1 |
| 1 2 9 | 2.1134 | 42.75 | 2 | 108.4 | 1.5 | 86.2 | 11.2 |
| 0 4 5 | 2.1061 | 42.91 | 2 | 192.3 | 4.6 | 46.2 | 3.2 |
| 1 4 0 | 2.0987 | 43.07 | 2 | 251.1 | 7.8 | 45.9 | 3.1 |
| 0 2 −8 | 2.0791 | 43.49 | 2 | 309.8 | 11.6 | 44.2 | 2.8 |
| 2 2 5 | 2.0773 | 43.53 | 2 | 173.1 | 3.6 | 27.5 | 1.1 |
| 1 3 8 | 2.0730 | 43.63 | 2 | 64.2 | 0.5 | 48.1 | 3.4 |
| 2 1 6 | 2.0639 | 43.83 | 2 | 163.6 | 3.2 | 39.4 | 2.2 |
| 1 4 −1 | 2.0463 | 44.23 | 2 | 140.7 | 2.3 | 50.3 | 3.6 |
| 1 2 −7 | 2.0438 | 44.28 | 2 | 130.8 | 2.0 | 98.2 | 13.6 |
| −1 2 8 | 2.0283 | 44.64 | 2 | 275.1 | 8.6 | 154.4 | 33.2 |
| 0 4 6 | 2.0261 | 44.69 | 2 | 148.0 | 2.5 | 63.1 | 5.5 |
| 0 2 10 | 2.0110 | 45.05 | 2 | 252.8 | 7.1 | 22.7 | 0.7 |
| 0 4 −3 | 2.0052 | 45.18 | 2 | 165.7 | 3.0 | 47.6 | 3.1 |
| 1 0 −9 | 1.9919 | 45.50 | 2 | 233.2 | 5.9 | 38.8 | 2.0 |
| −2 1 4 | 1.9901 | 45.54 | 2 | 215.2 | 5.0 | 68.4 | 6.3 |
| 2 3 2 | 1.9861 | 45.64 | 2 | 146.3 | 2.3 | 123.1 | 20.3 |
| 1 4 6 | 1.9818 | 45.75 | 2 | 266.7 | 7.6 | 65.1 | 5.7 |
| 1 −3 5 | 1.9747 | 45.92 | 2 | 171.4 | 3.1 | 95.1 | 12.0 |
| 1 0 10 | 1.9565 | 46.37 | 2 | 270.9 | 7.6 | 59.4 | 4.6 |
| 2 3 4 | 1.9507 | 46.52 | 2 | 78.6 | 0.6 | 73.3 | 7.0 |
| 2 3 0 | 1.9501 | 46.53 | 2 | 141.9 | 2.1 | 82.1 | 8.8 |
| −1 3 7 | 1.9368 | 46.87 | 2 | 124.6 | 1.6 | 71.6 | 6.6 |
| 1 −2 8 | 1.9101 | 47.57 | 2 | 293.7 | 8.5 | 131.4 | 21.6 |
| 1 2 −8 | 1.8893 | 48.12 | 2 | 177.1 | 3.0 | 50.7 | 3.2 |
| −1 2 9 | 1.8867 | 48.19 | 2 | 162.7 | 2.5 | 81.8 | 8.2 |
| 2 −1 6 | 1.8859 | 48.21 | 2 | 234.4 | 5.2 | 58.0 | 4.1 |
| −1 1 10 | 1.8316 | 49.74 | 2 | 168.6 | 2.5 | 60.6 | 4.3 |
| 2 1 −6 | 1.8195 | 50.09 | 2 | 200.9 | 3.5 | 41.5 | 2.0 |
| −2 1 6 | 1.8169 | 50.17 | 2 | 203.0 | 3.6 | 55.9 | 3.6 |
| 1 −3 7 | 1.7670 | 51.69 | 2 | 197.3 | 3.2 | 72.9 | 5.8 |
| 1 5 2 | 1.7594 | 51.93 | 2 | 196.0 | 3.1 | 51.5 | 2.9 |
| 2 4 3 | 1.7462 | 52.35 | 2 | 240.5 | 4.6 | 105.6 | 11.9 |
| 2 4 1 | 1.7360 | 52.68 | 2 | 202.1 | 3.2 | 77.4 | 6.3 |
| 0 4 −6 | 1.7286 | 52.92 | 2 | 207.4 | 3.3 | 59.1 | 3.7 |
| 0 0 12 | 1.7227 | 53.12 | 2 | 384.0 | 11.3 | 128.6 | 17.2 |
| 2 −1 8 | 1.7074 | 53.64 | 2 | 182.9 | 2.5 | 57.3 | 3.4 |
| 0 4 10 | 1.6598 | 55.30 | 2 | 201.9 | 2.8 | 62.8 | 3.8 |
| 1 4 −6 | 1.6486 | 55.71 | 2 | 215.7 | 3.2 | 45.2 | 2.0 |
| 1 5 8 | 1.5903 | 57.94 | 2 | 202.6 | 2.6 | 69.1 | 4.3 |
| 1 5 −4 | 1.5446 | 59.83 | 2 | 178.2 | 1.9 | 79.7 | 5.5 |
| −1 3 11 | 1.5436 | 59.87 | 2 | 146.7 | 1.3 | 74.4 | 4.8 |
| −2 4 1 | 1.5183 | 60.97 | 2 | 229.7 | 3.0 | 106.9 | 9.6 |
| 2 −4 0 | 1.5156 | 61.09 | 2 | 140.9 | 1.1 | 74.0 | 4.6 |
| 0 3 13 | 1.5132 | 61.20 | 2 | 141.6 | 1.1 | 61.2 | 3.1 |
| −2 4 2 | 1.5128 | 61.22 | 2 | 108.8 | 0.7 | 73.9 | 4.5 |
| 3 2 −1 | 1.5082 | 61.43 | 2 | 182.7 | 1.8 | 62.2 | 3.2 |
| −2 4 3 | 1.4995 | 61.82 | 2 | 181.9 | 1.8 | 79.3 | 5.2 |
| 3 1 6 | 1.4962 | 61.97 | 2 | 91.4 | 0.5 | 71.3 | 4.2 |
| 1 5 10 | 1.4793 | 62.76 | 2 | 83.0 | 0.4 | 62.8 | 3.2 |
| 0 0 14 | 1.4766 | 62.89 | 2 | 91.8 | 0.4 | 110.9 | 9.9 |
| 1 2 14 | 1.4669 | 63.35 | 2 | 264.5 | 3.6 | 64.3 | 3.3 |
| 3 1 −4 | 1.4517 | 64.09 | 2 | 156.4 | 1.2 | 98.3 | 7.5 |
| 1 5 −6 | 1.4305 | 65.16 | 2 | 151.3 | 1.1 | 73.5 | 4.1 |
| 3 1 8 | 1.4181 | 65.80 | 2 | 185.4 | 1.6 | 128.0 | 12.3 |
| 1 6 −3 | 1.3709 | 68.37 | 2 | 140.9 | 0.9 | 113.8 | 9.2 |
| 3 1 −6 | 1.3656 | 68.68 | 2 | 137.1 | 0.8 | 114.5 | 9.3 |
| 1 6 9 | 1.3587 | 69.08 | 2 | 16.6 | 0.0 | 89.8 | 5.7 |
| 0 6 9 | 1.3507 | 69.54 | 2 | 137.2 | 0.8 | 76.7 | 4.1 |

### Limits

As a test, six supercells were drawn from the harmonic phonons' own distribution of displacements, with zero-point motion. This is the rms force that the harmonic constants miss in them, as a share of the whole, at the first of 100, 300 and 600 K where it passes 40%. The test's supercell is smaller than the phonons', and has harmonic constants of its own. A large share need not shift an element's mean frequency much.

| T (K) | All atoms of S18 | F | Ga | Sb |
| --- | --- | --- | --- | --- |
| 300 | 38% | 37% | 30% | 43% |
| 600 | 48% | 47% | 38% | 54% |

Texture, absorption, anomalous scattering and diffuse scattering are left out. With the force constants interpolated between the supercell's own wave vectors, S18 has imaginary modes down to 0.55i THz, which are left out of any sum that meets them. At q = (0, 0, 1/2) in the conventional cell's reciprocal axes, interpolation gives 0.55i THz, and a supercell that holds that wave vector gives 0.23 THz. So that mode is an artefact of the interpolation. False softness tends to overstate the atoms' thermal motion, and makes other values that hang on the lowest modes less sure. In S18 48% of the rms force at 600 K isn't harmonic, so its values at that temperature and above are rough. For Sb in S18 43% of the rms force isn't harmonic at 300 K, so that element's motion is rough from there. No separate long-range electric term is added to the phonons, so the splitting of longitudinal from transverse optical modes is missing at Γ and rough near it.

## Local structure and the atoms' vibrations of polymorph S18

The phonons here are calculated in the learned interatomic potential that was used for the structure search.

Total scattering and X-ray absorption fine structure see distances between atoms, blurred by vibration. Neighbours tend to move together, so the blur is less than their separate motions would give. For two atoms joined by the unit vector d, the mean square relative displacement is σ² = d·U₁·d + d·U₂·d − 2⟨(d·u₁)(d·u₂)⟩, where U is an atom's own mean square displacement and the last term is summed over all the phonons with their phases.

### Polymorph S18

The phonons are the learned potential's, from a supercell of 2408 atoms and a mesh of 14×8×4 wave vectors. Distances are those of its static structure, with no thermal expansion.

#### Near contacts

Each row is a set of contacts that symmetry makes equal, in the first shell of its two elements. Two elements are listed if their shortest distance is within 1.25 times the larger of their nearest-neighbour distances. A shell ends at the widest gap in their distances that begins within 1.35 times the shortest. σ² is in Å². The last column is the share of the two atoms' separate motion at 300 K that their moving together removes.

| Pair | Length (Å) | In the primitive cell | σ² at 20 K | σ² at 100 K | σ² at 200 K | σ² at 300 K | σ² at 450 K | σ² at 600 K | Correlation |
| --- | --- | --- | --- | --- | --- | --- | --- | --- | --- |
| Ga–F | 1.854 | 1 | 0.0024 | 0.0025 | 0.0028 | 0.0033 | 0.0043 | 0.0054 | 86% |
| Ga–F | 1.855 | 1 | 0.0024 | 0.0025 | 0.0028 | 0.0033 | 0.0043 | 0.0054 | 87% |
| Ga–F | 1.855 | 1 | 0.0024 | 0.0024 | 0.0027 | 0.0032 | 0.0041 | 0.0051 | 87% |
| Ga–F | 1.865 | 1 | 0.0022 | 0.0023 | 0.0026 | 0.0031 | 0.0039 | 0.0049 | 85% |
| Ga–F | 1.866 | 1 | 0.0024 | 0.0025 | 0.0028 | 0.0034 | 0.0044 | 0.0055 | 86% |
| Ga–F | 1.867 | 1 | 0.0025 | 0.0026 | 0.0029 | 0.0035 | 0.0046 | 0.0058 | 85% |
| Ga–F | 1.869 | 1 | 0.0024 | 0.0025 | 0.0028 | 0.0033 | 0.0043 | 0.0054 | 84% |
| Ga–F | 1.870 | 1 | 0.0022 | 0.0023 | 0.0027 | 0.0032 | 0.0041 | 0.0052 | 84% |
| Ga–F | 1.871 | 1 | 0.0025 | 0.0026 | 0.0029 | 0.0034 | 0.0045 | 0.0057 | 85% |
| Ga–F | 1.872 | 1 | 0.0025 | 0.0026 | 0.0029 | 0.0035 | 0.0045 | 0.0057 | 86% |
| Ga–F | 1.873 | 1 | 0.0025 | 0.0025 | 0.0028 | 0.0034 | 0.0044 | 0.0055 | 84% |
| Ga–F | 1.873 | 1 | 0.0023 | 0.0024 | 0.0027 | 0.0032 | 0.0042 | 0.0053 | 84% |
| Ga–F | 1.876 | 1 | 0.0025 | 0.0026 | 0.0029 | 0.0035 | 0.0046 | 0.0059 | 85% |
| Ga–F | 1.877 | 1 | 0.0023 | 0.0024 | 0.0027 | 0.0033 | 0.0043 | 0.0054 | 83% |
| Ga–F | 1.879 | 1 | 0.0025 | 0.0026 | 0.0029 | 0.0035 | 0.0045 | 0.0057 | 83% |
| Ga–F | 1.885 | 1 | 0.0026 | 0.0027 | 0.0030 | 0.0037 | 0.0048 | 0.0061 | 83% |
| Ga–F | 1.888 | 1 | 0.0025 | 0.0026 | 0.0029 | 0.0034 | 0.0045 | 0.0057 | 86% |
| Ga–F | 1.898 | 1 | 0.0026 | 0.0027 | 0.0030 | 0.0037 | 0.0048 | 0.0061 | 85% |
| Ga–F | 1.903 | 1 | 0.0026 | 0.0027 | 0.0031 | 0.0037 | 0.0049 | 0.0062 | 85% |
| Ga–F | 1.904 | 1 | 0.0026 | 0.0027 | 0.0031 | 0.0037 | 0.0049 | 0.0063 | 84% |
| Ga–F | 1.905 | 1 | 0.0026 | 0.0027 | 0.0031 | 0.0038 | 0.0050 | 0.0063 | 84% |
| Ga–F | 1.908 | 1 | 0.0026 | 0.0027 | 0.0031 | 0.0038 | 0.0050 | 0.0063 | 84% |
| Ga–F | 1.915 | 1 | 0.0027 | 0.0028 | 0.0032 | 0.0039 | 0.0052 | 0.0066 | 83% |
| Ga–F | 1.923 | 1 | 0.0028 | 0.0029 | 0.0033 | 0.0041 | 0.0055 | 0.0070 | 82% |
| Sb–F | 1.899 | 1 | 0.0017 | 0.0017 | 0.0018 | 0.0019 | 0.0024 | 0.0028 | 94% |
| Sb–F | 1.903 | 1 | 0.0017 | 0.0017 | 0.0018 | 0.0020 | 0.0024 | 0.0029 | 95% |
| Sb–F | 1.903 | 1 | 0.0017 | 0.0017 | 0.0018 | 0.0020 | 0.0024 | 0.0029 | 95% |
| Sb–F | 1.904 | 1 | 0.0017 | 0.0017 | 0.0018 | 0.0020 | 0.0024 | 0.0029 | 96% |
| Sb–F | 1.905 | 1 | 0.0017 | 0.0017 | 0.0018 | 0.0020 | 0.0024 | 0.0029 | 95% |
| Sb–F | 1.905 | 1 | 0.0017 | 0.0017 | 0.0018 | 0.0020 | 0.0024 | 0.0030 | 94% |
| Sb–F | 1.906 | 1 | 0.0018 | 0.0018 | 0.0018 | 0.0020 | 0.0024 | 0.0030 | 94% |
| Sb–F | 1.907 | 1 | 0.0017 | 0.0018 | 0.0018 | 0.0020 | 0.0024 | 0.0030 | 95% |
| Sb–F | 1.907 | 1 | 0.0018 | 0.0018 | 0.0019 | 0.0021 | 0.0025 | 0.0030 | 95% |
| Sb–F | 1.908 | 1 | 0.0018 | 0.0018 | 0.0018 | 0.0020 | 0.0025 | 0.0030 | 95% |
| Sb–F | 1.908 | 1 | 0.0017 | 0.0018 | 0.0018 | 0.0020 | 0.0025 | 0.0030 | 95% |
| Sb–F | 1.909 | 1 | 0.0018 | 0.0018 | 0.0019 | 0.0021 | 0.0025 | 0.0031 | 95% |
| Sb–F | 1.912 | 1 | 0.0018 | 0.0018 | 0.0019 | 0.0021 | 0.0025 | 0.0030 | 93% |
| Sb–F | 1.912 | 1 | 0.0018 | 0.0018 | 0.0019 | 0.0021 | 0.0025 | 0.0031 | 94% |
| Sb–F | 1.917 | 1 | 0.0018 | 0.0018 | 0.0019 | 0.0021 | 0.0026 | 0.0032 | 95% |
| Sb–F | 1.918 | 1 | 0.0018 | 0.0018 | 0.0019 | 0.0021 | 0.0026 | 0.0032 | 94% |
| Sb–F | 1.919 | 1 | 0.0018 | 0.0018 | 0.0019 | 0.0021 | 0.0026 | 0.0032 | 95% |
| Sb–F | 1.919 | 1 | 0.0018 | 0.0018 | 0.0019 | 0.0021 | 0.0026 | 0.0032 | 94% |
| Sb–F | 1.919 | 1 | 0.0018 | 0.0018 | 0.0019 | 0.0021 | 0.0026 | 0.0032 | 94% |
| Sb–F | 1.921 | 1 | 0.0018 | 0.0018 | 0.0019 | 0.0021 | 0.0026 | 0.0032 | 94% |
| Sb–F | 2.094 | 1 | 0.0031 | 0.0034 | 0.0043 | 0.0056 | 0.0078 | 0.0101 | 82% |
| Sb–F | 2.095 | 1 | 0.0027 | 0.0030 | 0.0037 | 0.0048 | 0.0066 | 0.0084 | 81% |
| Sb–F | 2.101 | 1 | 0.0032 | 0.0035 | 0.0046 | 0.0060 | 0.0084 | 0.0109 | 81% |
| Sb–F | 2.106 | 1 | 0.0032 | 0.0035 | 0.0045 | 0.0059 | 0.0082 | 0.0106 | 81% |
| Sb–F | 2.115 | 1 | 0.0033 | 0.0037 | 0.0049 | 0.0065 | 0.0092 | 0.0119 | 79% |
| Sb–F | 2.124 | 1 | 0.0032 | 0.0036 | 0.0047 | 0.0062 | 0.0086 | 0.0112 | 80% |
| Sb–F | 2.127 | 1 | 0.0029 | 0.0032 | 0.0040 | 0.0051 | 0.0071 | 0.0091 | 77% |
| Sb–F | 2.127 | 1 | 0.0033 | 0.0038 | 0.0050 | 0.0067 | 0.0094 | 0.0122 | 78% |
| Sb–F | 2.129 | 1 | 0.0030 | 0.0034 | 0.0044 | 0.0058 | 0.0081 | 0.0105 | 80% |
| Sb–F | 2.130 | 1 | 0.0030 | 0.0032 | 0.0041 | 0.0053 | 0.0073 | 0.0094 | 77% |
| Sb–F | 2.141 | 1 | 0.0030 | 0.0035 | 0.0048 | 0.0064 | 0.0089 | 0.0116 | 77% |
| Sb–F | 2.142 | 1 | 0.0030 | 0.0034 | 0.0045 | 0.0059 | 0.0083 | 0.0107 | 80% |
| Sb–F | 2.143 | 1 | 0.0035 | 0.0040 | 0.0056 | 0.0075 | 0.0106 | 0.0139 | 72% |
| Sb–F | 2.151 | 1 | 0.0031 | 0.0034 | 0.0043 | 0.0056 | 0.0077 | 0.0100 | 76% |
| Sb–F | 2.161 | 1 | 0.0032 | 0.0037 | 0.0050 | 0.0067 | 0.0094 | 0.0122 | 76% |
| Sb–F | 2.161 | 1 | 0.0034 | 0.0040 | 0.0056 | 0.0075 | 0.0106 | 0.0138 | 71% |
| Sb–F | 2.168 | 1 | 0.0033 | 0.0036 | 0.0047 | 0.0062 | 0.0086 | 0.0112 | 77% |
| Sb–F | 2.172 | 1 | 0.0031 | 0.0038 | 0.0054 | 0.0073 | 0.0103 | 0.0134 | 73% |
| Sb–F | 2.172 | 1 | 0.0032 | 0.0037 | 0.0050 | 0.0066 | 0.0093 | 0.0121 | 77% |
| Sb–F | 2.216 | 1 | 0.0037 | 0.0044 | 0.0062 | 0.0084 | 0.0120 | 0.0157 | 76% |

Where a shell is narrow, a measurement sees its thermal σ² and the static variance of its lengths added together. By kind, and split at any gap of over 0.2 Å, these are:

| Pair | Contacts in the primitive cell | Mean length (Å) | Static variance (Å²) | Thermal σ² at 20 K (Å²) | At 300 K | Range of lengths (Å) | Range of σ² at 300 K |
| --- | --- | --- | --- | --- | --- | --- | --- |
| Ga–F | 24 | 1.881 | 0.0004 | 0.0025 | 0.0035 | 1.854 to 1.923 | 0.0031 to 0.0041 |
| Sb–F | 40 | 2.024 | 0.0135 | 0.0025 | 0.0042 | 1.899 to 2.216 | 0.0019 to 0.0084 |

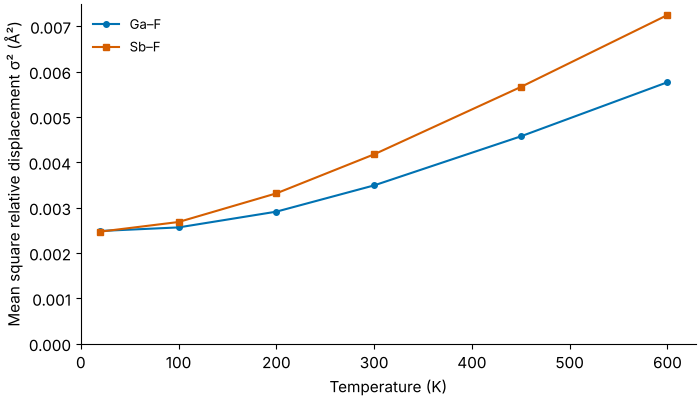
The mean σ² of each kind of near contact in S18. A stiff bond has a small value that rises slowly.

#### Pair distribution

Every pair within 13.5 Å adds a Gaussian of variance σ² at its distance. With ρᵢⱼ(r) the pairs of two elements per Å and per atom, each counted from both of its atoms, ρ the atoms per Å³ and w an element's weight, G(r) = Σ wᵢ·wⱼ·ρᵢⱼ(r)/(⟨w⟩²·r) − 4πr·ρ. Here ρ = 1/15.544. For X-rays w is taken as the atomic number, and for neutrons it is the natural element's scattering length in pymatgen's table. At 300 K, in 1/Å²:

| r (Å) | X-rays | neutrons |
| --- | --- | --- |
| 1.20 | −0.97 | −0.97 |
| 1.30 | −1.05 | −1.05 |
| 1.40 | −1.13 | −1.13 |
| 1.50 | −1.21 | −1.21 |
| 1.60 | −1.29 | −1.29 |
| 1.70 | −1.34 | −1.33 |
| 1.80 | −0.06 | 0.37 |
| 1.90 | 5.36 | 4.95 |
| 2.00 | 0.01 | −0.22 |
| 2.10 | 0.40 | −0.28 |
| 2.20 | −0.17 | −0.69 |
| 2.30 | −1.49 | −1.52 |
| 2.40 | −1.73 | −1.28 |
| 2.50 | −1.42 | 0.00 |
| 2.60 | −0.83 | 2.04 |
| 2.70 | −0.56 | 2.68 |
| 2.80 | −0.75 | 1.59 |
| 2.90 | −0.69 | 0.67 |
| 3.00 | −0.88 | 0.03 |
| 3.10 | −1.34 | −0.63 |
| 3.20 | −1.43 | −0.98 |
| 3.30 | −1.43 | −1.11 |
| 3.40 | −1.32 | −1.04 |
| 3.50 | −1.00 | −0.88 |
| 3.60 | −0.44 | −0.68 |
| 3.70 | 0.29 | −0.18 |
| 3.80 | 0.24 | −0.32 |
| 3.90 | −0.29 | −0.91 |
| 4.00 | −0.40 | −0.89 |
| 4.10 | −0.18 | −0.39 |
| 4.20 | 0.60 | 0.20 |
| 4.30 | 1.52 | 0.53 |
| 4.40 | 2.20 | 0.77 |
| 4.50 | 2.72 | 1.04 |
| 4.60 | 3.06 | 1.44 |
| 4.70 | 3.16 | 1.79 |
| 4.80 | 2.56 | 1.64 |
| 4.90 | 1.45 | 1.04 |
| 5.00 | 0.46 | 0.42 |
| 5.10 | −0.15 | 0.04 |
| 5.20 | −0.48 | −0.12 |
| 5.30 | −0.71 | −0.26 |
| 5.40 | −0.91 | −0.47 |
| 5.50 | −0.75 | −0.52 |
| 5.60 | −0.32 | −0.36 |
| 5.70 | −0.20 | −0.34 |
| 5.80 | −0.38 | −0.34 |
| 5.90 | −0.60 | −0.26 |
| 6.00 | −0.80 | −0.27 |
| 6.10 | −0.98 | −0.42 |
| 6.20 | −1.05 | −0.53 |
| 6.30 | −1.02 | −0.51 |
| 6.40 | −1.04 | −0.49 |
| 6.50 | −1.07 | −0.45 |
| 6.60 | −0.97 | −0.33 |
| 6.70 | −0.67 | −0.16 |
| 6.80 | −0.29 | 0.01 |
| 6.90 | −0.06 | 0.12 |
| 7.00 | −0.01 | 0.20 |
| 7.10 | 0.06 | 0.30 |
| 7.20 | 0.27 | 0.39 |
| 7.30 | 0.42 | 0.33 |
| 7.40 | 0.33 | 0.12 |
| 7.50 | 0.18 | −0.09 |
| 7.60 | 0.08 | −0.23 |
| 7.70 | 0.06 | −0.29 |
| 7.80 | 0.16 | −0.27 |
| 7.90 | 0.39 | −0.18 |
| 8.00 | 0.65 | 0.00 |

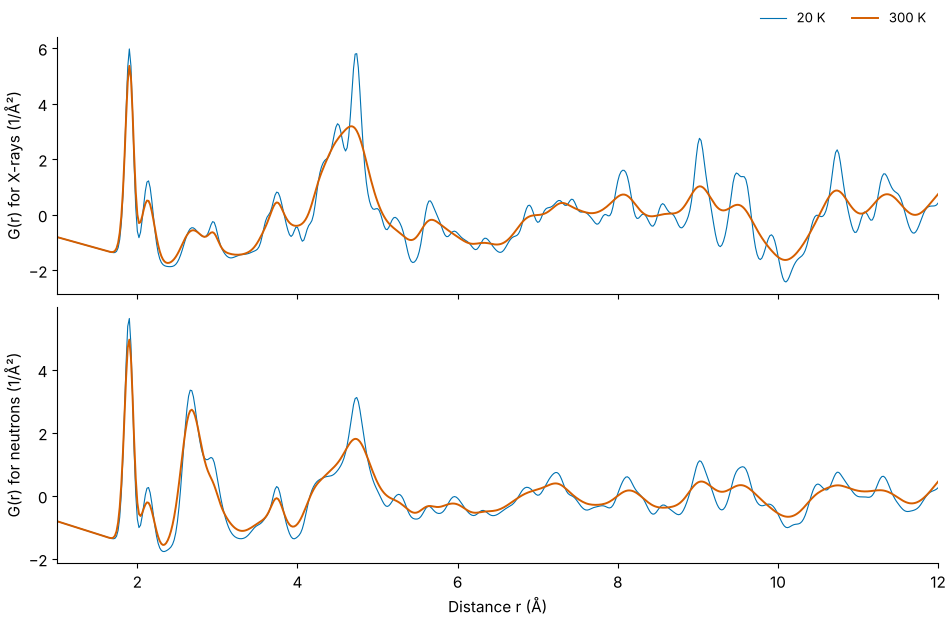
The reduced pair distribution function of S18 at 20 and 300 K, weighted for X-rays and for neutrons. The peaks' widths come from harmonic vibration alone, with no instrument's blur.

#### Kinetic energies and isotopes

An atom's kinetic energy K is half of its share of every mode's energy, and its mean force constant is its mass times its mean square angular frequency. K exceeds the classical 3kT/2 by an amount that, when hot, goes as the force constant over the mass, so among one element's sites the stiffest draws the heavy isotopes most. Modes too soft to count elsewhere are given their classical energy here. For a nominal isotope one unit heavier than the element's mean mass m, whether or not it has one, ln β = (K/kT − 3/2)/(m + 1), to first order in the mass. For the first site below at 300 K that is (47.117/25.852 − 1.5)/(19.00 + 1) = 16.13×10⁻³. Between two phases at equilibrium the difference of their 1000 ln β is the vibrational part of the fractionation, per thousand. In the heaviest elements the nucleus's size matters more.

| Element | Atoms | Nearest neighbour (Å) | K at 20 K (meV) | K at 300 K | K at 600 K | Force constant (N/m) | 1000 ln β at 300 K | At 600 K |
| --- | --- | --- | --- | --- | --- | --- | --- | --- |
| F | 1 | 1.907 | 26.361 | 47.117 | 82.049 | 139 | 16.13 | 4.35 |
| F | 1 | 1.917 | 26.133 | 46.813 | 81.869 | 133 | 15.54 | 4.17 |
| F | 1 | 2.094 | 24.312 | 44.918 | 80.757 | 98 | 11.88 | 3.10 |
| F | 1 | 1.871 | 28.273 | 46.667 | 81.708 | 127 | 15.26 | 4.02 |
| F | 1 | 1.855 | 28.326 | 46.761 | 81.763 | 129 | 15.44 | 4.07 |
| F | 1 | 1.873 | 29.134 | 47.122 | 81.955 | 135 | 16.14 | 4.25 |
| F | 1 | 1.903 | 32.913 | 48.932 | 82.927 | 165 | 19.64 | 5.19 |
| F | 1 | 1.905 | 32.471 | 48.706 | 82.804 | 161 | 19.20 | 5.08 |
| F | 1 | 1.873 | 29.715 | 48.341 | 82.718 | 160 | 18.50 | 4.99 |
| F | 1 | 1.854 | 26.259 | 46.249 | 81.524 | 122 | 14.45 | 3.84 |
| F | 1 | 1.903 | 27.589 | 47.537 | 82.280 | 146 | 16.94 | 4.57 |
| F | 1 | 2.106 | 24.255 | 44.775 | 80.676 | 95 | 11.60 | 3.02 |
| F | 1 | 1.919 | 26.520 | 46.861 | 81.886 | 134 | 15.63 | 4.19 |
| F | 1 | 1.876 | 27.734 | 46.600 | 81.687 | 127 | 15.13 | 4.00 |
| F | 1 | 1.908 | 27.073 | 47.282 | 82.130 | 142 | 16.45 | 4.42 |
| F | 1 | 1.919 | 26.417 | 46.940 | 81.933 | 135 | 15.79 | 4.23 |
| F | 1 | 1.869 | 29.437 | 47.253 | 82.022 | 137 | 16.39 | 4.32 |
| F | 1 | 1.912 | 27.627 | 47.308 | 82.135 | 142 | 16.50 | 4.43 |
| F | 1 | 1.899 | 28.293 | 47.837 | 82.448 | 152 | 17.52 | 4.73 |
| F | 1 | 1.908 | 26.454 | 47.130 | 82.057 | 139 | 16.15 | 4.35 |
| F | 1 | 1.903 | 27.002 | 47.343 | 82.176 | 143 | 16.57 | 4.47 |
| F | 1 | 1.904 | 26.770 | 47.281 | 82.141 | 142 | 16.45 | 4.43 |
| F | 1 | 1.921 | 26.656 | 46.919 | 81.916 | 135 | 15.75 | 4.22 |
| F | 1 | 2.115 | 20.931 | 43.815 | 80.185 | 80 | 9.74 | 2.54 |
| F | 1 | 1.866 | 28.033 | 46.804 | 81.801 | 131 | 15.52 | 4.11 |
| F | 1 | 1.867 | 26.810 | 46.301 | 81.537 | 122 | 14.55 | 3.85 |
| F | 1 | 1.885 | 28.725 | 46.795 | 81.766 | 129 | 15.51 | 4.07 |
| F | 1 | 1.888 | 33.183 | 49.140 | 83.046 | 169 | 20.04 | 5.31 |
| F | 1 | 1.898 | 32.797 | 48.872 | 82.894 | 164 | 19.53 | 5.16 |
| F | 1 | 1.865 | 29.907 | 48.500 | 82.816 | 163 | 18.80 | 5.09 |
| F | 1 | 1.872 | 28.797 | 47.149 | 81.987 | 136 | 16.19 | 4.29 |
| F | 1 | 1.912 | 26.636 | 46.991 | 81.966 | 136 | 15.89 | 4.26 |
| F | 1 | 1.907 | 27.471 | 47.517 | 82.263 | 146 | 16.90 | 4.55 |
| F | 1 | 2.101 | 22.993 | 44.454 | 80.515 | 90 | 10.98 | 2.86 |
| F | 1 | 1.855 | 28.184 | 46.794 | 81.791 | 130 | 15.51 | 4.10 |
| F | 1 | 1.905 | 26.988 | 47.268 | 82.132 | 142 | 16.42 | 4.43 |
| F | 1 | 1.919 | 25.852 | 46.733 | 81.823 | 132 | 15.39 | 4.13 |
| F | 1 | 1.879 | 28.735 | 46.959 | 81.867 | 132 | 15.82 | 4.17 |
| F | 1 | 1.906 | 27.603 | 47.391 | 82.188 | 143 | 16.66 | 4.48 |
| F | 1 | 1.905 | 27.670 | 47.515 | 82.262 | 146 | 16.90 | 4.55 |
| F | 1 | 1.909 | 26.467 | 47.038 | 81.997 | 137 | 15.98 | 4.30 |
| F | 1 | 1.918 | 25.773 | 46.656 | 81.783 | 131 | 15.24 | 4.09 |
| Ga | 1 | 1.855 | 24.540 | 45.211 | 80.932 | 380 | 3.52 | 0.92 |
| Ga | 1 | 1.854 | 24.830 | 45.268 | 80.961 | 383 | 3.55 | 0.93 |
| Ga | 1 | 1.865 | 24.729 | 45.234 | 80.943 | 381 | 3.53 | 0.93 |
| Ga | 1 | 1.855 | 24.718 | 45.286 | 80.972 | 384 | 3.56 | 0.93 |
| Sb | 1 | 1.903 | 14.773 | 42.216 | 79.387 | 362 | 1.08 | 0.29 |
| Sb | 1 | 1.903 | 14.321 | 42.115 | 79.334 | 352 | 1.05 | 0.28 |
| Sb | 1 | 1.908 | 14.943 | 42.210 | 79.380 | 360 | 1.08 | 0.29 |
| Sb | 1 | 1.899 | 14.750 | 42.234 | 79.401 | 365 | 1.09 | 0.29 |
| Sb | 1 | 1.907 | 14.352 | 42.191 | 79.378 | 360 | 1.08 | 0.29 |
| Sb | 1 | 1.912 | 14.654 | 42.141 | 79.342 | 353 | 1.06 | 0.28 |
| Sb | 1 | 1.907 | 14.825 | 42.203 | 79.378 | 360 | 1.08 | 0.29 |
| Sb | 1 | 1.905 | 14.612 | 42.189 | 79.372 | 359 | 1.07 | 0.29 |
| Sb | 1 | 1.905 | 14.504 | 42.195 | 79.380 | 361 | 1.08 | 0.29 |
| Sb | 1 | 1.904 | 14.456 | 42.160 | 79.360 | 357 | 1.07 | 0.28 |

### Limits

As a test, six supercells were drawn from the harmonic phonons' own distribution of displacements, with zero-point motion. This is the rms force that the harmonic constants miss in them, as a share of the whole, at the first of 100, 300 and 600 K where it passes 40%. The test's supercell is smaller than the phonons', and has harmonic constants of its own. A large share need not shift an element's mean frequency much.

| T (K) | All atoms of S18 | F | Ga | Sb |
| --- | --- | --- | --- | --- |
| 300 | 38% | 37% | 30% | 43% |
| 600 | 48% | 47% | 38% | 54% |

The motion is harmonic, so the peaks are symmetric. These values have no error bar of their own. With the force constants interpolated between the supercell's own wave vectors, S18 has imaginary modes down to 0.55i THz, which are left out of any sum that meets them. At q = (0, 0, 1/2) in the conventional cell's reciprocal axes, interpolation gives 0.55i THz, and a supercell that holds that wave vector gives 0.23 THz. So that mode is an artefact of the interpolation. False softness tends to overstate the atoms' thermal motion, and makes other values that hang on the lowest modes less sure. In S18 48% of the rms force at 600 K isn't harmonic, so its values at that temperature and above are rough. For Sb in S18 43% of the rms force isn't harmonic at 300 K, so that element's motion is rough from there. No separate long-range electric term is added to the phonons, so the splitting of longitudinal from transverse optical modes is missing at Γ and rough near it.
